# Simulated properties of K3AgSe2O6, polymorph F1

The nominal charges in K3AgSe2O6 are K +1, Ag +1, Se +4 and O -2. A structure search gave the polymorphs and their orderings their names. “The learned potential” is the interatomic potential of that search. Our DFT code, like VASP, is a plane-wave DFT code. These logs supplement a report on the compound, whose other calculations supply the inputs that aren't derived here.

F1-1, one ordering of polymorph F1, as relaxed in r²SCAN+rVV10 with no U, in fractional coordinates:
P-1; a 5.614, b 6.972, c 10.793, α 91.9, β 91.1, γ 91.1
K 2i 0.261 0.171 0.898
K 2i 0.750 0.949 0.761
K 2i 0.245 0.852 0.552
Ag 2i 0.749 0.444 0.772
Se 2i 0.213 0.672 0.908
Se 2i 0.742 0.657 0.406
O 2i 0.251 0.820 0.036
O 2i 0.496 0.748 0.334
O 2i 0.964 0.776 0.335
O 2i 0.095 0.339 0.103
O 2i 0.262 0.225 0.455
O 2i 0.716 0.183 0.208
K has 6 or 7 O at 2.59–3.09 Å (uncounted ones from 3.16); Ag has 3 O at 2.15–2.51 Å; Se has 3 O at 1.69–1.73 Å.
By those neighbours, the K polyhedra share corners, edges and faces with one another and form sheets; no two Ag share an anion; no two Se share an anion. All the bonds between cations and anions together form a three-dimensional network.

A calculation below may use another cell or other axes, or relax the structure again.

## Charges and bonding of K3AgSe2O6 in polymorph F1

Values are for ordering F1-1 (P-1) alone. It stands for 100% of this polymorph's weight at 300 K, which includes any orderings that have no DFT of their own.

Bader's analysis divides space at the surfaces across which the electron density has no gradient, so that each nucleus has a basin. The basins were found in the density of all electrons, rebuilt from the projector-augmented waves, with the weights of Yu and Trinkle in critic2. The smooth valence density was then added up in them, since a grid can't resolve the cusps at the nuclei.

The cell has 24 atoms, and these vectors in Å, which fix the axes x, y and z and all fractional coordinates: a₁ = (5.6137, 0.0227, -0.0024); a₂ = (-0.1668, 6.9698, 0.0058); a₃ = (-0.2011, -0.3771, 10.7850). The density is that of r²SCAN+rVV10 in VASP at 600 eV, on a 4×4×2 mesh of k-points, and is tabulated on a grid of 90×100×160 points.

```
       N       E                     dE             d eps       ncg     rms          rms(c)
DAV:   1    -0.245299374869E+03   -0.24530E+03   -0.40969E+00  6372   0.157E+01    0.170E+00
DAV:   2    -0.245305540604E+03   -0.61657E-02   -0.36182E-01  7808   0.355E+00    0.150E+00
DAV:   3    -0.245303531032E+03    0.20096E-02   -0.24364E-02  7820   0.104E+00    0.112E+00
DAV:   4    -0.245301226503E+03    0.23045E-02   -0.93621E-03  7944   0.579E-01    0.195E-01
DAV:   5    -0.245301289900E+03   -0.63398E-04   -0.25813E-03  7804   0.273E-01    0.219E-01
DAV:   6    -0.245301325848E+03   -0.35948E-04   -0.52961E-04  7680   0.145E-01    0.847E-02
DAV:   7    -0.245301301316E+03    0.24532E-04   -0.97904E-05  6984   0.106E-01    0.511E-02
DAV:   8    -0.245301309019E+03   -0.77030E-05   -0.40637E-05  5464   0.459E-02    0.695E-03
DAV:   9    -0.245301308779E+03    0.24050E-06   -0.44353E-06  3520   0.214E-02
   1 F= -.24530131E+03 E0= -.24530131E+03  d E =-.675175E-74
```

This is critic2's table, with the atoms in order of atomic number. Volumes are in bohr³, each of 0.14818 Å³. The last column has the valence electrons in each basin, and the columns cp, ncp and mult, which label the sites, aren't used. Nor are Pop and Lap, the sums of the whole density and its Laplacian, which the cusps spoil.

```
* Integrated atomic properties
# Integrable properties 1 to 4
# Id   cp   ncp   Name  Z   mult     Volume            Pop             Lap          electrons
  1    1    1      O    8   --   1.12359595E+02  9.18948568E+00  2.31997525E-02  7.17096946E+00
  2    2    2      O    8   --   1.01649868E+02  9.12275311E+00 -1.50296033E-02  7.14337093E+00
  3    3    3      O    8   --   1.04073097E+02  9.12538870E+00 -5.25070827E-02  7.16365684E+00
  4    4    1      O    8   --   1.12359595E+02  9.18948568E+00  2.31997525E-02  7.17096946E+00
  5    5    4      O    8   --   9.97211010E+01  9.11635798E+00 -3.47105884E-01  7.13486040E+00
  6    6    5      O    8   --   1.17444771E+02  9.14360258E+00 -2.93794739E-01  7.17866652E+00
  7    7    5      O    8   --   1.17444771E+02  9.14360258E+00 -2.93794739E-01  7.17866652E+00
  8    8    6      O    8   --   1.17706390E+02  9.15170799E+00  4.36346892E-02  7.18178048E+00
  9    9    3      O    8   --   1.04073097E+02  9.12538870E+00 -5.25070827E-02  7.16365684E+00
  10   10   6      O    8   --   1.17706390E+02  9.15170799E+00  4.36346892E-02  7.18178048E+00
  11   11   2      O    8   --   1.01649868E+02  9.12275311E+00 -1.50296033E-02  7.14337093E+00
  12   12   4      O    8   --   9.97211010E+01  9.11635798E+00 -3.47105884E-01  7.13486040E+00
  13   13   7      K    19  --   1.27332544E+02  1.77934495E+01  4.88609802E-02  8.14861385E+00
  14   14   8      K    19  --   1.23401687E+02  1.79884485E+01  8.02989730E-02  8.13683825E+00
  15   15   8      K    19  --   1.23401687E+02  1.79884485E+01  8.02989730E-02  8.13683825E+00
  16   16   7      K    19  --   1.27332544E+02  1.77934495E+01  4.88609802E-02  8.14861385E+00
  17   17   9      K    19  --   1.29033490E+02  1.81101259E+01  4.90625453E-01  8.14465455E+00
  18   18   9      K    19  --   1.29033490E+02  1.81101259E+01  4.90625453E-01  8.14465455E+00
  19   19   10     Se   34  --   1.14426015E+02  3.12788397E+01  3.28118395E-01  4.10164852E+00
  20   20   10     Se   34  --   1.14426015E+02  3.12788397E+01  3.28118395E-01  4.10164852E+00
  21   21   11     Se   34  --   1.22140889E+02  3.18491315E+01 -2.49906990E-01  4.10394643E+00
  22   22   11     Se   34  --   1.22140889E+02  3.18491315E+01 -2.49906990E-01  4.10394643E+00
  23   23   12     Ag   47  --   1.54687586E+02  4.44519293E+01 -5.63939442E-02  1.83909942E+01
  24   24   12     Ag   47  --   1.54687586E+02  4.44519293E+01 -5.63939442E-02  1.83909942E+01
------------------------------------------------------------------------------------------------
  Sum                            2.84795407E+03  4.32642441E+02 -4.26614299E-12  1.88000001E+02
```

critic2 took 7.2 s, reading the grids included, with 16 threads (AMD EPYC).

The basins hold 188.000 of the cell's 188 valence electrons, and fill 422.02 of its 422.02 Å³. An atom's charge is the valence count that the calculation gives it, less the electrons N in its basin. Its radius is that of a sphere of the basin's volume.

| Site | Atoms | Fractional position | Valence | N | Charge (e) | Volume (Å³) | Radius (Å) |
| --- | --- | --- | --- | --- | --- | --- | --- |
| K1 | 2 | 0.261 0.171 0.898 | 9 | 8.149 | +0.851 | 18.87 | 1.65 |
| K2 | 2 | 0.750 0.949 0.761 | 9 | 8.137 | +0.863 | 18.29 | 1.63 |
| K3 | 2 | 0.245 0.852 0.552 | 9 | 8.145 | +0.855 | 19.12 | 1.66 |
| Ag | 2 | 0.749 0.444 0.772 | 19 | 18.391 | +0.609 | 22.92 | 1.76 |
| Se1 | 2 | 0.213 0.672 0.908 | 6 | 4.102 | +1.898 | 16.96 | 1.59 |
| Se2 | 2 | 0.742 0.657 0.406 | 6 | 4.104 | +1.896 | 18.10 | 1.63 |
| O1 | 2 | 0.251 0.820 0.036 | 6 | 7.171 | -1.171 | 16.65 | 1.58 |
| O2 | 2 | 0.496 0.749 0.334 | 6 | 7.143 | -1.143 | 15.06 | 1.53 |
| O3 | 2 | 0.964 0.776 0.335 | 6 | 7.164 | -1.164 | 15.42 | 1.54 |
| O4 | 2 | 0.095 0.339 0.103 | 6 | 7.135 | -1.135 | 14.78 | 1.52 |
| O5 | 2 | 0.262 0.225 0.455 | 6 | 7.179 | -1.179 | 17.40 | 1.61 |
| O6 | 2 | 0.716 0.183 0.208 | 6 | 7.182 | -1.182 | 17.44 | 1.61 |

For an error bar the charges were found again in r²SCAN with lighter settings: 500 eV, a 2×2×1 mesh, a grid of 72×90×128 points and no rVV10.

```
* Integrated atomic properties
# Integrable properties 1 to 4
# Id   cp   ncp   Name  Z   mult     Volume            Pop             Lap          electrons
  1    1    1      O    8   --   1.12117045E+02  9.15977143E+00 -8.85415479E-02  7.16906827E+00
  2    2    2      O    8   --   1.01065232E+02  9.09791994E+00 -2.11780343E-02  7.14121660E+00
  3    3    3      O    8   --   1.03550865E+02  9.15289420E+00 -6.46016841E-03  7.16159073E+00
  4    4    1      O    8   --   1.12117045E+02  9.15977143E+00 -8.85415478E-02  7.16906827E+00
  5    5    4      O    8   --   9.97231684E+01  9.11854537E+00  6.05471467E-01  7.13316739E+00
  6    6    5      O    8   --   1.16949917E+02  9.23532673E+00 -7.98438096E-02  7.17591130E+00
  7    7    5      O    8   --   1.16949917E+02  9.23532673E+00 -7.98438096E-02  7.17591130E+00
  8    8    6      O    8   --   1.17410512E+02  9.09333884E+00 -3.12808687E-02  7.17968870E+00
  9    9    3      O    8   --   1.03550865E+02  9.15289420E+00 -6.46016841E-03  7.16159073E+00
  10   10   6      O    8   --   1.17410512E+02  9.09333884E+00 -3.12808688E-02  7.17968870E+00
  11   11   2      O    8   --   1.01065232E+02  9.09791994E+00 -2.11780346E-02  7.14121660E+00
  12   12   4      O    8   --   9.97231684E+01  9.11854537E+00  6.05471467E-01  7.13316739E+00
  13   13   7      K    19  --   1.27363498E+02  1.80588604E+01 -1.79146495E-01  8.14729489E+00
  14   14   8      K    19  --   1.23670236E+02  1.73590833E+01 -1.09872556E+00  8.13722466E+00
  15   15   8      K    19  --   1.23670236E+02  1.73590833E+01 -1.09872556E+00  8.13722466E+00
  16   16   7      K    19  --   1.27363498E+02  1.80588604E+01 -1.79146495E-01  8.14729489E+00
  17   17   9      K    19  --   1.28993136E+02  1.73458433E+01  1.99238872E-01  8.14316447E+00
  18   18   9      K    19  --   1.28993136E+02  1.73458433E+01  1.99238872E-01  8.14316447E+00
  19   19   10     Se   34  --   1.14827820E+02  3.04659180E+01 -7.20272407E-01  4.10907690E+00
  20   20   10     Se   34  --   1.14827820E+02  3.04659180E+01 -7.20272406E-01  4.10907690E+00
  21   21   11     Se   34  --   1.23395424E+02  3.10878188E+01 -5.70200547E-01  4.11418999E+00
  22   22   11     Se   34  --   1.23395424E+02  3.10878188E+01 -5.70200549E-01  4.11418999E+00
  23   23   12     Ag   47  --   1.54910181E+02  5.29324693E+01  1.99093910E+00  1.83884067E+01
  24   24   12     Ag   47  --   1.54910181E+02  5.29324693E+01  1.99093910E+00  1.83884067E+01
------------------------------------------------------------------------------------------------
  Sum                            2.84795407E+03  4.44215579E+02 -1.63002944E-11  1.88000001E+02
```

critic2 took 1.7 s, reading the grids included, with 16 threads (Intel(R) Xeon(R) Processor).

Then they were found with those settings in the hybrid HSE06.

```
       N       E                     dE             d eps       ncg     rms          rms(c)
DAV:   1    -0.151466630431E+03   -0.15147E+03   -0.21380E+00  1380   0.882E+00    0.209E+00
DAV:   2    -0.151502034102E+03   -0.35404E-01   -0.22667E-01  1620   0.293E+00    0.184E+00
DAV:   3    -0.151496284922E+03    0.57492E-02   -0.18014E-02  1560   0.101E+00    0.136E+00
DAV:   4    -0.151493548904E+03    0.27360E-02   -0.49310E-03  1290   0.511E-01    0.103E+00
DAV:   5    -0.151492417085E+03    0.11318E-02   -0.10763E-03   885   0.244E-01    0.770E-01
DAV:   6    -0.151491886377E+03    0.53071E-03   -0.94157E-04   765   0.195E-01    0.576E-01
DAV:   7    -0.151491652374E+03    0.23400E-03   -0.57635E-04   690   0.169E-01    0.430E-01
DAV:   8    -0.151491552177E+03    0.10020E-03   -0.45117E-04   660   0.182E-01    0.320E-01
DAV:   9    -0.151491527050E+03    0.25127E-04   -0.39454E-04   660   0.137E-01    0.236E-01
DAV:  10    -0.151491529787E+03   -0.27371E-05   -0.26756E-04   660   0.141E-01    0.174E-01
DAV:  11    -0.151491543599E+03   -0.13812E-04   -0.21328E-04   660   0.104E-01    0.126E-01
DAV:  12    -0.151491558773E+03   -0.15174E-04   -0.14643E-04   660   0.102E-01    0.912E-02
DAV:  13    -0.151491572210E+03   -0.13437E-04   -0.10854E-04   660   0.766E-02    0.640E-02
DAV:  14    -0.151491582921E+03   -0.10711E-04   -0.74998E-05   660   0.724E-02
   1 F= -.15149158E+03 E0= -.15149158E+03  d E =-.155545E-48
```

```
* Integrated atomic properties
# Integrable properties 1 to 4
# Id   cp   ncp   Name  Z   mult     Volume            Pop             Lap          electrons
  1    1    1      O    8   --   1.12539731E+02  9.17631378E+00 -8.04700417E-02  7.18513037E+00
  2    2    2      O    8   --   1.01443223E+02  9.11440356E+00  6.76265951E-02  7.15694896E+00
  3    3    3      O    8   --   1.03967323E+02  9.16959678E+00  2.34523959E-03  7.17768611E+00
  4    4    1      O    8   --   1.12539727E+02  9.17631348E+00 -8.04718631E-02  7.18512968E+00
  5    5    4      O    8   --   1.00218308E+02  9.13681984E+00  5.46810424E-01  7.15069892E+00
  6    6    5      O    8   --   1.17584434E+02  9.25314295E+00  1.72787526E-02  7.19315639E+00
  7    7    5      O    8   --   1.17584477E+02  9.25314352E+00  1.72818099E-02  7.19315770E+00
  8    8    6      O    8   --   1.17861087E+02  9.10983073E+00  3.54491435E-02  7.19565548E+00
  9    9    3      O    8   --   1.03967348E+02  9.16959699E+00  2.34704864E-03  7.17768693E+00
  10   10   6      O    8   --   1.17861097E+02  9.10983100E+00  3.54518670E-02  7.19565531E+00
  11   11   2      O    8   --   1.01443242E+02  9.11440412E+00  6.76077532E-02  7.15694901E+00
  12   12   4      O    8   --   1.00218327E+02  9.13682001E+00  5.46808276E-01  7.15069908E+00
  13   13   7      K    19  --   1.27516024E+02  1.80550581E+01 -1.68462748E-01  8.14362558E+00
  14   14   8      K    19  --   1.23749208E+02  1.73550915E+01 -1.19136913E+00  8.13304030E+00
  15   15   8      K    19  --   1.23749218E+02  1.73550916E+01 -1.19136691E+00  8.13303969E+00
  16   16   7      K    19  --   1.27516031E+02  1.80550574E+01 -1.68461465E-01  8.14362588E+00
  17   17   9      K    19  --   1.29081412E+02  1.73420743E+01  1.77420481E-01  8.13934488E+00
  18   18   9      K    19  --   1.29081409E+02  1.73420739E+01  1.77425348E-01  8.13934374E+00
  19   19   10     Se   34  --   1.14167217E+02  3.04280728E+01 -6.79359092E-01  4.07291730E+00
  20   20   10     Se   34  --   1.14167220E+02  3.04280735E+01 -6.79363687E-01  4.07291827E+00
  21   21   11     Se   34  --   1.22675403E+02  3.10501491E+01 -7.90185256E-01  4.07815355E+00
  22   22   11     Se   34  --   1.22675407E+02  3.10501490E+01 -7.90241041E-01  4.07815298E+00
  23   23   12     Ag   47  --   1.53173585E+02  5.29171693E+01  2.06293654E+00  1.83736421E+01
  24   24   12     Ag   47  --   1.53173610E+02  5.29171696E+01  2.06296195E+00  1.83736431E+01
------------------------------------------------------------------------------------------------
  Sum                            2.84795407E+03  4.44215447E+02 -9.49818002E-12  1.88000001E+02
```

The error bar is the root of the sum of the squares of the two changes in each element's mean. It covers the settings and the choice between these two functionals, and not the choice of how to divide space.

| Element | First run (e) | Lighter settings (e) | HSE06 (e) | ± |
| --- | --- | --- | --- | --- |
| K | +0.857 | +0.857 | +0.861 | 0.004 |
| Ag | +0.609 | +0.612 | +0.626 | 0.015 |
| Se | +1.897 | +1.888 | +1.924 | 0.037 |
| O | -1.162 | -1.160 | -1.177 | 0.017 |

Hirshfeld's rule divides space otherwise. It shares the density at each point among the atoms in proportion to their free, neutral densities, and usually gives smaller charges. Here it was applied to the smooth valence density of the first run.

```
* Integrated atomic properties
# Integrable properties 1 to 4
# Id   cp   ncp   Name  Z   mult     Volume            Pop             Lap          electrons
  1    1    1      O    8   --   6.97494600E+01  8.35596629E+00 -2.08766800E+00  6.32266525E+00
  2    2    2      O    8   --   6.43225214E+01  8.28478406E+00 -2.08596985E+00  6.29173916E+00
  3    3    3      O    8   --   6.64900258E+01  8.28678102E+00 -2.07560703E+00  6.31037705E+00
  4    4    1      O    8   --   6.97494600E+01  8.35596629E+00 -2.08766800E+00  6.32266525E+00
  5    5    4      O    8   --   6.43951630E+01  8.30652296E+00 -2.02300704E+00  6.31101027E+00
  6    6    5      O    8   --   7.23869138E+01  8.31481243E+00 -2.04019407E+00  6.33452605E+00
  7    7    5      O    8   --   7.23869138E+01  8.31481243E+00 -2.04019407E+00  6.33452605E+00
  8    8    6      O    8   --   7.20950664E+01  8.32101669E+00 -2.04746636E+00  6.33576090E+00
  9    9    3      O    8   --   6.64900258E+01  8.28678102E+00 -2.07560703E+00  6.31037705E+00
  10   10   6      O    8   --   7.20950664E+01  8.32101669E+00 -2.04746636E+00  6.33576090E+00
  11   11   2      O    8   --   6.43225214E+01  8.28478406E+00 -2.08596985E+00  6.29173916E+00
  12   12   4      O    8   --   6.43951630E+01  8.30652296E+00 -2.02300704E+00  6.31101027E+00
  13   13   7      K    19  --   1.79347556E+02  1.84102569E+01  2.01524886E+00  8.75379849E+00
  14   14   8      K    19  --   1.76843077E+02  1.85955843E+01  2.03884483E+00  8.73684979E+00
  15   15   8      K    19  --   1.76843077E+02  1.85955843E+01  2.03884483E+00  8.73684979E+00
  16   16   7      K    19  --   1.79347556E+02  1.84102569E+01  2.01524886E+00  8.75379849E+00
  17   17   9      K    19  --   1.84115224E+02  1.87144647E+01  1.95545521E+00  8.73789187E+00
  18   18   9      K    19  --   1.84115224E+02  1.87144647E+01  1.95545521E+00  8.73789187E+00
  19   19   10     Se   34  --   1.50420068E+02  3.27030892E+01  2.87975004E+00  5.58546992E+00
  20   20   10     Se   34  --   1.50420068E+02  3.27030892E+01  2.87975004E+00  5.58546992E+00
  21   21   11     Se   34  --   1.55535721E+02  3.32739157E+01  2.82339253E+00  5.58827375E+00
  22   22   11     Se   34  --   1.55535721E+02  3.32739157E+01  2.82339253E+00  5.58827375E+00
  23   23   12     Ag   47  --   1.68276237E+02  4.47540264E+01  6.47220884E-01  1.86916379E+01
  24   24   12     Ag   47  --   1.68276237E+02  4.47540264E+01  6.47220884E-01  1.86916379E+01
------------------------------------------------------------------------------------------------
  Sum                            2.84795407E+03  4.32642441E+02 -2.61277666E-11  1.88000001E+02
```

critic2 took 18.8 s, reading the grids included, with 16 threads (AMD EPYC).

| Element | Valence | Mean N | Hirshfeld charge (e) | Bader charge (e) |
| --- | --- | --- | --- | --- |
| K | 9 | 8.743 | +0.257 | +0.857 |
| Ag | 19 | 18.692 | +0.308 | +0.609 |
| Se | 6 | 5.587 | +0.413 | +1.897 |
| O | 6 | 6.318 | -0.318 | -1.162 |

The nominal charges are oxidation states that were assumed with the composition, and not calculated, so they need not be this structure's. Against them the mean Bader charges are K +0.86 for +1 (86%), Ag +0.61 for +1 (61%), Se +1.90 for +4 (47%) and O -1.16 for -2 (58%).

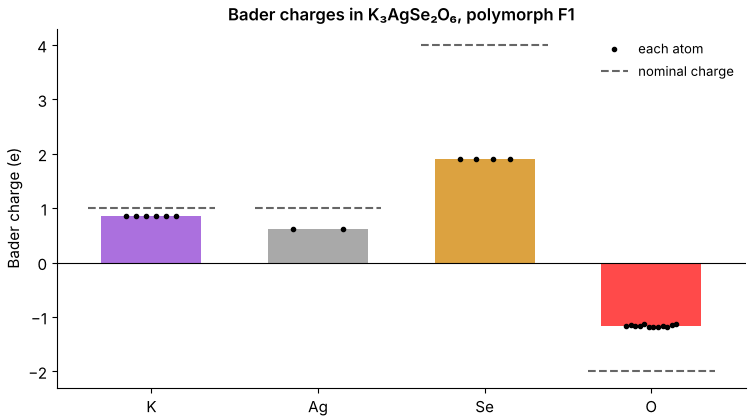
The Bader charge of each atom (dots) and each element's mean (bars), with the assumed nominal charges (dashed).

Neighbours are pairs with no third atom in the sphere that they span, and within 1.2 times either atom's nearest distance, with each distance scaled by the two covalent radii. A contact with under a fifth of the density of the densest one between the same elements is left out, as is one whose line dips twice. Along each pair's straight line the density of all electrons was interpolated, and its least value found. That lies close to the bond critical point of an unbent bond. It is low where closed shells touch, and higher where electrons are shared. Its place divides the distance into two radii.

| Pair | Distance (Å) | In the cell | Least density (e/Å³) | First radius (Å) | Second radius (Å) |
| --- | --- | --- | --- | --- | --- |
| Se1–O6 | 1.688 | 2 | 1.480 | 0.81 | 0.88 |
| Se2–O5 | 1.689 | 2 | 1.476 | 0.81 | 0.88 |
| Se2–O3 | 1.697 | 2 | 1.451 | 0.81 | 0.88 |
| Se1–O1 | 1.699 | 2 | 1.445 | 0.82 | 0.88 |
| Se2–O2 | 1.722 | 2 | 1.379 | 0.83 | 0.90 |
| Se1–O4 | 1.732 | 2 | 1.347 | 0.83 | 0.90 |
| Ag–O4 | 2.150 | 2 | 0.519 | 1.12 | 1.03 |
| Ag–O2 | 2.183 | 2 | 0.478 | 1.14 | 1.05 |
| Ag–O3 | 2.511 | 2 | 0.236 | 1.31 | 1.21 |
| K2–O5 | 2.589 | 2 | 0.140 | 1.35 | 1.24 |
| K3–O6 | 2.609 | 2 | 0.141 | 1.33 | 1.28 |
| K1–O4 | 2.664 | 2 | 0.132 | 1.36 | 1.31 |
| K2–O4 | 2.673 | 2 | 0.132 | 1.36 | 1.31 |
| K2–O1 | 2.675 | 2 | 0.116 | 1.39 | 1.28 |
| K1–O6 | 2.695 | 2 | 0.128 | 1.37 | 1.32 |
| K2–O3 | 2.722 | 2 | 0.105 | 1.39 | 1.33 |
| K2–O2 | 2.763 | 2 | 0.098 | 1.41 | 1.35 |
| K2–O6 | 2.787 | 2 | 0.101 | 1.42 | 1.37 |
| K1–O1 | 2.816 | 2 | 0.098 | 1.41 | 1.41 |
| K1–O3 | 2.828 | 2 | 0.095 | 1.41 | 1.41 |
| K3–O5 | 2.830 | 2 | 0.095 | 1.42 | 1.42 |
| K3–O3 | 2.834 | 2 | 0.095 | 1.42 | 1.42 |
| K3–O5 | 2.843 | 2 | 0.096 | 1.42 | 1.42 |
| K3–O2 | 2.846 | 2 | 0.091 | 1.42 | 1.42 |
| K3–O5 | 2.887 | 2 | 0.086 | 1.44 | 1.44 |
| K1–O1 | 2.909 | 2 | 0.081 | 1.45 | 1.45 |
| K1–O2 | 2.942 | 2 | 0.076 | 1.47 | 1.47 |
| K1–Se1 | 3.508 | 2 | 0.047 | 1.58 | 1.93 |
| K2–Ag | 3.455 | 2 | 0.043 | 1.62 | 1.83 |
| K1–Ag | 3.621 | 2 | 0.036 | 1.67 | 1.96 |
| K1–Ag | 3.740 | 2 | 0.029 | 1.72 | 2.02 |
| K1–K2 | 3.507 | 2 | 0.023 | 1.75 | 1.75 |
| K1–K2 | 3.509 | 2 | 0.022 | 1.75 | 1.75 |
| K2–K3 | 3.628 | 2 | 0.020 | 1.81 | 1.81 |
| K3–K3 | 3.657 | 1 | 0.019 | 1.83 | 1.83 |
| K2–K3 | 3.670 | 2 | 0.018 | 1.83 | 1.83 |
| K2–K3 | 3.703 | 2 | 0.020 | 1.85 | 1.85 |
| K3–K3 | 3.712 | 1 | 0.018 | 1.86 | 1.86 |

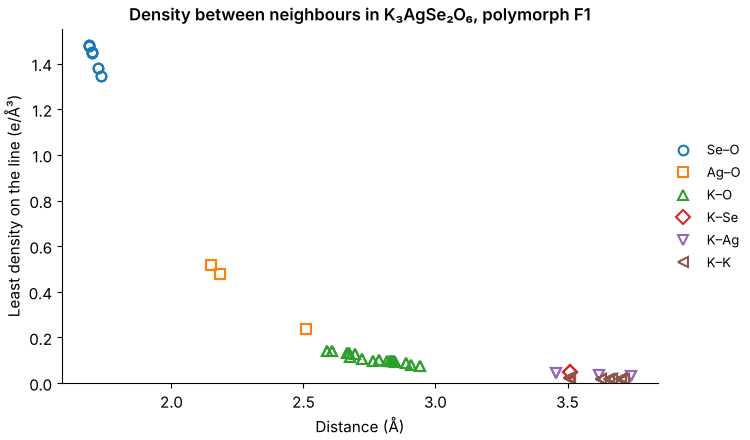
The least electron density on the straight line between each pair of neighbours, against their distance.

This is the density in e/Å³ along the densest contact of each pair of elements, against the share of the way from the first atom to the second.

| Share | Se–O, 1.69 Å | Ag–O, 2.15 Å | K–O, 2.61 Å | K–Se, 3.51 Å | K–Ag, 3.46 Å | K–K, 3.51 Å |
| --- | --- | --- | --- | --- | --- | --- |
| 0.15 | 77.8 | 25 | 5.12 | 3.6 | 3.65 | 3.6 |
| 0.20 | 33.9 | 15.4 | 3.61 | 1.9 | 1.97 | 1.9 |
| 0.25 | 13 | 9.17 | 2.31 | 0.823 | 0.864 | 0.814 |
| 0.30 | 5.24 | 4.71 | 1.28 | 0.332 | 0.352 | 0.325 |
| 0.35 | 2.61 | 2.32 | 0.666 | 0.136 | 0.145 | 0.129 |
| 0.40 | 1.75 | 1.2 | 0.344 | 0.0651 | 0.0682 | 0.0553 |
| 0.45 | 1.5 | 0.71 | 0.194 | 0.0471 | 0.0451 | 0.0292 |
| 0.50 | 1.5 | 0.534 | 0.143 | 0.0568 | 0.0462 | 0.0229 |
| 0.55 | 1.64 | 0.54 | 0.157 | 0.0908 | 0.0645 | 0.0291 |
| 0.60 | 1.92 | 0.689 | 0.235 | 0.16 | 0.11 | 0.0552 |
| 0.65 | 2.37 | 1.01 | 0.405 | 0.288 | 0.213 | 0.129 |
| 0.70 | 3.05 | 1.59 | 0.746 | 0.51 | 0.479 | 0.324 |
| 0.75 | 3.98 | 2.54 | 1.41 | 0.873 | 1.25 | 0.81 |
| 0.80 | 5.11 | 4.01 | 2.64 | 1.53 | 3.62 | 1.89 |
| 0.85 | 6.94 | 5.95 | 4.65 | 4.43 | 10.2 | 3.58 |

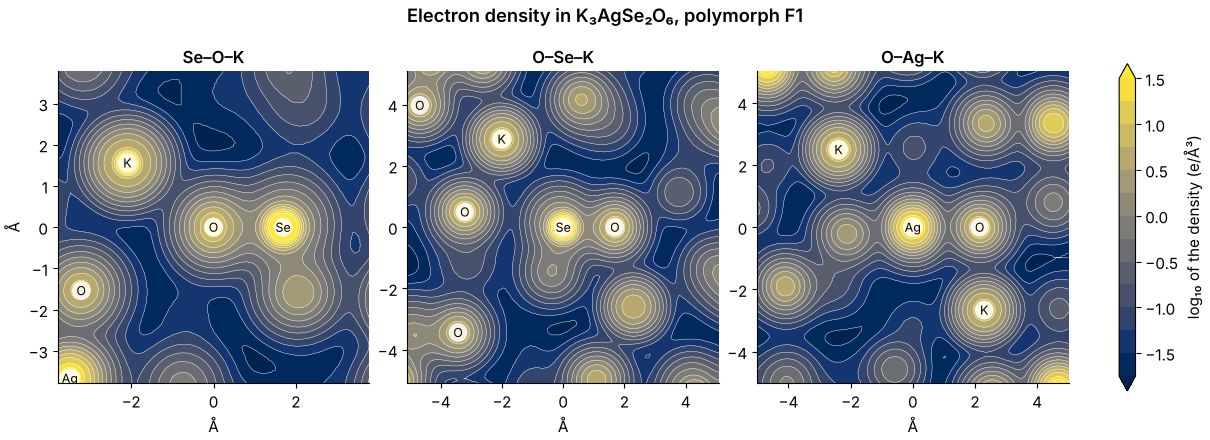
The density of all electrons in planes through Se–O–K, O–Se–K and O–Ag–K, with contours a quarter of a decade apart. Atoms within 0.35 Å of a plane are labelled.

The electron localisation function, ELF, is near 1 where electrons pair, 0.5 in a uniform gas, and near 0 between closed shells. It was found from the smooth valence orbitals on a grid of 36×42×70 points, so it is only qualitative near a nucleus, and means nothing inside the cores. These are its values along the same lines.

| Share | Se–O | Ag–O | K–O | K–Se | K–Ag | K–K |
| --- | --- | --- | --- | --- | --- | --- |
| 0.25 | 0.61 | 0.61 | 0.87 | 0.84 | 0.83 | 0.84 |
| 0.30 | 0.67 | 0.56 | 0.85 | 0.68 | 0.66 | 0.69 |
| 0.35 | 0.71 | 0.43 | 0.75 | 0.29 | 0.27 | 0.34 |
| 0.40 | 0.74 | 0.27 | 0.44 | 0.04 | 0.04 | 0.06 |
| 0.45 | 0.76 | 0.14 | 0.11 | 0.02 | 0.01 | 0.01 |
| 0.50 | 0.76 | 0.11 | 0.04 | 0.08 | 0.02 | 0.01 |
| 0.55 | 0.77 | 0.21 | 0.07 | 0.53 | 0.05 | 0.01 |
| 0.60 | 0.78 | 0.47 | 0.32 | 0.87 | 0.10 | 0.06 |
| 0.65 | 0.78 | 0.73 | 0.63 | 0.95 | 0.17 | 0.34 |
| 0.70 | 0.74 | 0.83 | 0.80 | 0.97 | 0.27 | 0.68 |
| 0.75 | 0.67 | 0.84 | 0.84 | 0.98 | 0.41 | 0.83 |

| Pair | Mean ELF where the density is least |
| --- | --- |
| Se–O | 0.75 |
| Ag–O | 0.11 |
| K–O | 0.03 |
| K–Se | 0.02 |
| K–Ag | 0.01 |
| K–K | 0.01 |

Its maxima above 0.6 that lie over 0.45 Å from every nucleus mark bonding pairs, lone pairs, or the closed outer shell of an anion or a cation. One this close to a heavy atom can lie inside its core. In a void with almost no density the function is unreliable. Those over 0.5 Å beyond the nearest atom's covalent radius aren't listed. This is the highest beside each site.

| Nearest site | ELF | Fractional position | Distance (Å) | Next nearest | Its distance (Å) |
| --- | --- | --- | --- | --- | --- |
| Se2 | 0.98 | 0.250 0.476 0.600 | 0.93 | O3 | 2.25 |
| Se1 | 0.98 | 0.722 0.452 0.086 | 0.95 | O4 | 2.26 |
| O4 | 0.88 | 0.139 0.357 0.057 | 0.57 | Se1 | 2.03 |
| O2 | 0.88 | 0.472 0.190 0.700 | 0.60 | Se2 | 2.00 |
| K1 | 0.88 | 0.278 0.143 0.957 | 0.68 | O4 | 2.32 |
| K3 | 0.88 | 0.667 0.095 0.414 | 0.70 | O6 | 2.35 |
| K2 | 0.88 | 0.278 0.143 0.257 | 0.68 | O5 | 2.19 |
| O5 | 0.88 | 0.722 0.714 0.586 | 0.62 | Se2 | 1.97 |
| O6 | 0.88 | 0.667 0.238 0.243 | 0.60 | Se1 | 1.90 |
| O1 | 0.88 | 0.639 0.167 0.957 | 0.63 | Se1 | 1.97 |
| O3 | 0.87 | 0.028 0.143 0.643 | 0.61 | Se2 | 1.98 |
| Ag | 0.63 | 0.194 0.595 0.257 | 0.52 | O3 | 2.00 |

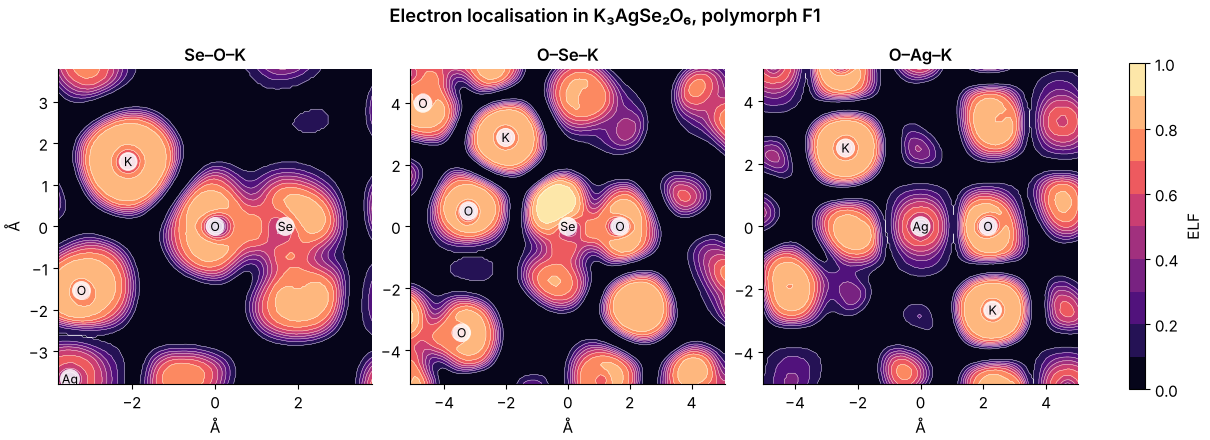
The electron localisation function of the valence electrons in planes through Se–O–K, O–Se–K and O–Ag–K. Atoms within 0.35 Å of a plane are labelled, and values inside their cores mean nothing. Any specks or ragged edges where the density is low are numerical noise.

VASP averages an electron's electrostatic energy in the smooth density over a small sphere round each nucleus. Between atoms of one element, a lower energy tends to bind the core electrons more tightly. It isn't a core level, which also feels exchange and correlation, and the true shape of the atom's own shells inside its sphere. So calculated core levels can split by more or less. These are VASP's values in eV, with the atoms in order of atomic number.

```
 average (electrostatic) potential at core
       1-120.6667       2-121.1017       3-120.8209       4-120.6667       5-120.9821
       6-120.7500       7-120.7500       8-120.5618       9-120.8209      10-120.5618
      11-121.1017      12-120.9821      13 -82.3124      14 -82.2295      15 -82.2295
      16 -82.3124      17 -82.4343      18 -82.4343      19 -61.8482      20 -61.8482
      21 -61.9970      22 -61.9970      23 -94.9573      24 -94.9573
```

| Site | Energy at the core (eV) | Below the element's mean (eV) | Madelung potential of the Bader charges (V) | Of the nominal charges (V) |
| --- | --- | --- | --- | --- |
| K1 | -82.312 | -0.01 | -8.38 | -11.57 |
| K2 | -82.230 | -0.10 | -10.13 | -15.54 |
| K3 | -82.434 | +0.11 | -8.51 | -11.91 |
| Ag | -94.957 | 0.00 | -6.75 | -10.44 |
| Se1 | -61.848 | -0.07 | -20.95 | -40.43 |
| Se2 | -61.997 | +0.07 | -20.56 | -39.75 |
| O1 | -120.667 | -0.15 | +12.31 | +21.89 |
| O2 | -121.102 | +0.29 | +12.37 | +22.68 |
| O3 | -120.821 | +0.01 | +12.41 | +22.36 |
| O4 | -120.982 | +0.17 | +13.15 | +24.96 |
| O5 | -120.750 | -0.06 | +13.05 | +23.24 |
| O6 | -120.562 | -0.25 | +12.73 | +22.50 |

The Madelung potentials are Ewald sums over point charges at the other nuclei. A higher one binds electrons more tightly, but it leaves out the atom's own charge and the shapes of its neighbours, so it need not follow small shifts. Their energy, E = ½ Σ qV, is -8.10 eV per atom with the Bader charges and -26.89 with the nominal ones.

## Thermal expansion and heat capacity of polymorph F1

The phonons here are calculated in the learned interatomic potential that was used for the structure search.

A harmonic crystal doesn't expand. A real one does because its frequencies change with strain, so that straining it can lower the phonons' free energy at the cost of some elastic energy. Two routes are taken. The first expands to first order about the static structure, which gives every direction. The second finds the least of the free energy over several volumes, which also gives the bulk modulus against temperature, but it keeps the static shape of the cell at each volume. Neither includes the change of frequency that the phonons' own amplitudes bring.

Polymorph F1's values are those of ordering F1-1 (P-1, 24 atoms) alone. It stands for 100% of the weight at 300 K, which is its own and that of any other orderings that weren't calculated and are assigned to it. It is periodic, so disorder among the sites isn't included.

### Polymorph F1

The ordering (P-1, 24 atoms) was taken from DFT and relaxed again in the learned potential, since phonons need a structure at rest in the forces that are used. Its volume went from 17.584 to 17.839 Å³ per atom, a change of 1.5%, and the furthest that an atom moved within the cell was 0.071 Å. The conventional cell is then a = 5.656, b = 7.046 and c = 10.756 Å, with α = 92.1°, β = 91.0° and γ = 91.6°.

The force constants come from moving each of the 24 atoms of the primitive cell by ±0.02 Å along three axes, in a supercell of 312 atoms whose shortest repeat is 18.0 Å. On a mesh of 12×10×6 wave vectors, which avoids Γ, the frequencies reach 25.48 THz and average 8.50 THz. As interpolated, the lowest is imaginary, at 0.51i THz, and the 0.05% of the modes that are imaginary or under 0.1 THz are left out of every sum.



The mesh's modes are spread as follows, per atom of the crystal. Each mode is divided among the elements by their shares of its kinetic energy.

| Frequency (THz) | All | O | K | Se | Ag |
| --- | --- | --- | --- | --- | --- |
| 0.00 to 0.85 | 0.0240 | 0.0045 | 0.0052 | 0.0073 | 0.0069 |
| 0.85 to 1.70 | 0.2441 | 0.0388 | 0.0359 | 0.0463 | 0.1232 |
| 1.70 to 2.55 | 0.2867 | 0.0719 | 0.0679 | 0.0905 | 0.0564 |
| 2.55 to 3.40 | 0.3522 | 0.1146 | 0.1213 | 0.0979 | 0.0184 |
| 3.40 to 4.25 | 0.3759 | 0.1232 | 0.1827 | 0.0574 | 0.0126 |
| 4.25 to 5.10 | 0.2998 | 0.1023 | 0.1669 | 0.0244 | 0.0062 |
| 5.10 to 5.95 | 0.2465 | 0.0704 | 0.1549 | 0.0179 | 0.0033 |
| 5.95 to 6.79 | 0.0253 | 0.0173 | 0.0040 | 0.0026 | 0.0014 |
| 6.79 to 7.64 | 0.0762 | 0.0589 | 0.0066 | 0.0059 | 0.0048 |
| 7.64 to 8.49 | 0.0679 | 0.0481 | 0.0022 | 0.0059 | 0.0118 |
| 10.19 to 11.04 | 0.0904 | 0.0813 | 0.0003 | 0.0088 | 0.0001 |
| 11.04 to 11.89 | 0.1450 | 0.1298 | 0.0007 | 0.0141 | 0.0004 |
| 11.89 to 12.74 | 0.0979 | 0.0840 | 0.0006 | 0.0123 | 0.0010 |
| 13.59 to 14.44 | 0.0980 | 0.0780 | 0.0002 | 0.0188 | 0.0009 |
| 14.44 to 15.29 | 0.0686 | 0.0562 | 0.0001 | 0.0101 | 0.0022 |
| 21.23 to 22.08 | 0.0749 | 0.0614 | 0.0000 | 0.0134 | 0.0000 |
| 22.08 to 22.93 | 0.0734 | 0.0602 | 0.0000 | 0.0132 | 0.0000 |
| 22.93 to 23.78 | 0.0954 | 0.0780 | 0.0000 | 0.0173 | 0.0000 |
| 23.78 to 24.63 | 0.0806 | 0.0669 | 0.0001 | 0.0136 | 0.0000 |
| 24.63 to 25.48 | 0.1758 | 0.1537 | 0.0001 | 0.0220 | 0.0000 |

#### Heat capacity and entropy

With x = hν/kT, a mode adds k·x²eˣ/(eˣ − 1)² to the heat capacity, k[x/(eˣ − 1) − ln(1 − e⁻ˣ)] to the entropy, and hν/2 + kT ln(1 − e⁻ˣ) to the free energy. These are averaged over the mesh, and given per atom. The mean square frequency is 131.49 THz², which corresponds to a Debye temperature of (h/k)·√(5⟨ν²⟩/3) = 710 K.

| T (K) | Free energy (meV) | Energy (meV) | Entropy (k) | Cv (k) | Cv (J/(g K)) |
| --- | --- | --- | --- | --- | --- |
| 0 | 52.76 | 52.76 | 0.0000 | 0.0000 | 0.0000 |
| 30 | 52.60 | 53.12 | 0.2030 | 0.4244 | 0.0884 |
| 40 | 52.36 | 53.59 | 0.3575 | 0.6598 | 0.1374 |
| 50 | 51.98 | 54.26 | 0.5284 | 0.8759 | 0.1824 |
| 75 | 50.37 | 56.62 | 0.9675 | 1.2891 | 0.2685 |
| 100 | 47.83 | 59.71 | 1.3787 | 1.5661 | 0.3261 |
| 125 | 44.45 | 63.31 | 1.7508 | 1.7666 | 0.3679 |
| 150 | 40.31 | 67.29 | 2.0872 | 1.9224 | 0.4004 |
| 200 | 30.02 | 76.11 | 2.6744 | 2.1577 | 0.4494 |
| 250 | 17.39 | 85.80 | 3.1754 | 2.3311 | 0.4855 |
| 300 | 2.75 | 96.14 | 3.6125 | 2.4627 | 0.5129 |
| 350 | −13.67 | 106.98 | 4.0001 | 2.5632 | 0.5338 |
| 400 | −31.66 | 118.19 | 4.3476 | 2.6405 | 0.5499 |
| 450 | −51.09 | 129.71 | 4.6622 | 2.7004 | 0.5624 |
| 500 | −71.80 | 141.45 | 4.9493 | 2.7474 | 0.5721 |
| 600 | −116.69 | 165.43 | 5.4565 | 2.8145 | 0.5861 |
| 700 | −165.64 | 189.89 | 5.8939 | 2.8587 | 0.5953 |
| 800 | −218.12 | 214.66 | 6.2778 | 2.8890 | 0.6016 |
| 900 | −273.72 | 239.65 | 6.6193 | 2.9106 | 0.6061 |
| 1000 | −332.10 | 264.81 | 6.9269 | 2.9265 | 0.6094 |

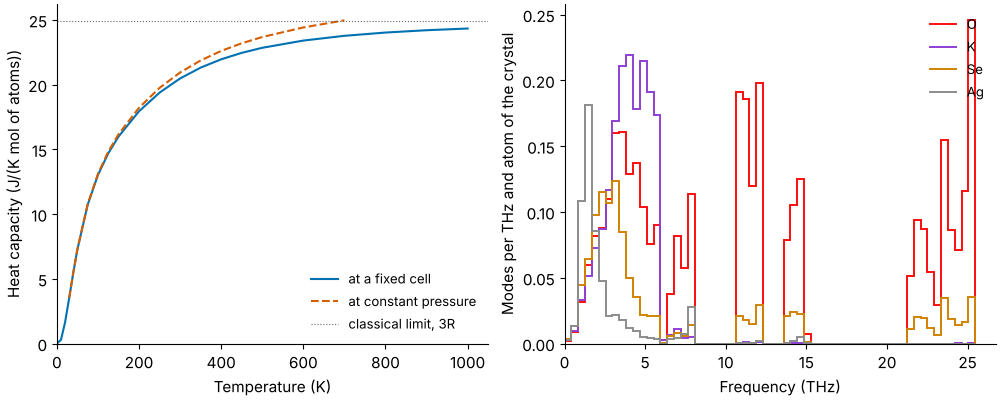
The lattice's heat capacity in F1 (left), and the density of the phonons from which it comes, divided among the elements by their shares of each mode's kinetic energy (right). The curve at constant pressure ends before the strain from warming passes 1.7% in the mean or 3% in one direction.

#### Stiffness

The cell was strained by ±0.6% in each of the six Voigt directions, with shears as engineering strains, and its atoms were relaxed each time. x, y and z are the Cartesian axes in which the conventional cell's unit vectors are a = (1.000, 0.000, 0.000), b = (−0.028, 1.000, 0.000), c = (−0.018, −0.037, 0.999). Stresses are in GPa, and positive in tension.

| Strain | xx | yy | zz | yz | xz | xy | Energy (meV/atom) | Largest shift (Å) |
| --- | --- | --- | --- | --- | --- | --- | --- | --- |
| +xx | 0.311 | 0.079 | 0.155 | 0.042 | 0.014 | 0.038 | 0.105 | 0.017 |
| −xx | −0.324 | −0.079 | −0.158 | −0.043 | −0.014 | −0.038 | 0.108 | 0.018 |
| +yy | 0.078 | 0.183 | 0.084 | 0.024 | 0.009 | 0.020 | 0.062 | 0.020 |
| −yy | −0.081 | −0.194 | −0.084 | −0.024 | −0.009 | −0.020 | 0.064 | 0.020 |
| +zz | 0.153 | 0.083 | 0.402 | 0.056 | 0.017 | 0.028 | 0.135 | 0.018 |
| −zz | −0.160 | −0.086 | −0.420 | −0.058 | −0.019 | −0.029 | 0.140 | 0.018 |
| +yz | 0.042 | 0.023 | 0.057 | 0.055 | 0.015 | 0.012 | 0.018 | 0.013 |
| −yz | −0.043 | −0.025 | −0.057 | −0.055 | −0.015 | −0.012 | 0.018 | 0.013 |
| +xz | 0.013 | 0.009 | 0.018 | 0.015 | 0.114 | 0.017 | 0.038 | 0.010 |
| −xz | −0.015 | −0.009 | −0.018 | −0.015 | −0.114 | −0.017 | 0.038 | 0.010 |
| +xy | 0.038 | 0.020 | 0.028 | 0.012 | 0.017 | 0.057 | 0.019 | 0.009 |
| −xy | −0.038 | −0.020 | −0.029 | −0.012 | −0.017 | −0.057 | 0.019 | 0.009 |

Each column of the stiffness is the difference between two such stresses over 0.012. So C₁₁ = (0.311 − (−0.324))/0.012 = 53.0 GPa. Making the matrix symmetric and giving it the relaxed structure's symmetry changes no entry by more than 0.1 GPa.

| C (GPa) | xx | yy | zz | yz | xz | xy |
| --- | --- | --- | --- | --- | --- | --- |
| xx | 53.0 | 13.2 | 26.1 | 7.1 | 2.3 | 6.4 |
| yy | 13.2 | 31.4 | 14.0 | 4.0 | 1.5 | 3.3 |
| zz | 26.1 | 14.0 | 68.5 | 9.5 | 3.0 | 4.8 |
| yz | 7.1 | 4.0 | 9.5 | 9.2 | 2.5 | 2.1 |
| xz | 2.3 | 1.5 | 3.0 | 2.5 | 19.0 | 2.8 |
| xy | 6.4 | 3.3 | 4.8 | 2.1 | 2.8 | 9.5 |

Its least eigenvalue is 6.9 GPa, so it resists every strain. Its inverse is the compliance S, and one over the sum of S's upper left nine entries is the static bulk modulus under even pressure, 20.0 GPa.

#### Grüneisen parameters

The force constants were calculated again in each of the twelve strained cells. A mode with eigenvector e and angular frequency ω then has γᵢ = −⟨e|∂D/∂εᵢ|e⟩/(2ω²) = −∂ln ω/∂εᵢ, where D is the dynamical matrix, and its volume parameter is the mean of γ along x, y and z. The optical modes at Γ are these. Modes within 0.005 THz share their mean. No separate long-range electric term is added to the phonons, so the splitting of longitudinal from transverse optical modes is missing at Γ and rough near it.

| Mode | THz | Mostly | γ xx | γ yy | γ zz | γ volume |
| --- | --- | --- | --- | --- | --- | --- |
| 4 | 1.05 | Ag 69% | −0.04 | 0.65 | 2.29 | 0.97 |
| 5 | 1.25 | Ag 75% | 1.49 | 0.86 | 0.95 | 1.10 |
| 6 | 1.35 | Ag 45% | 0.00 | 1.94 | −0.92 | 0.34 |
| 7 | 1.70 | Ag 43% | 1.52 | 1.18 | 1.81 | 1.50 |
| 8 | 1.82 | O 33% | 2.14 | 0.46 | 0.05 | 0.88 |
| 9 | 1.92 | Ag 35% | 1.29 | 1.36 | 1.04 | 1.23 |
| 10 | 1.94 | Se 38% | 1.91 | 0.32 | −0.34 | 0.63 |
| 11 | 2.02 | Se 36% | 1.12 | 0.72 | 1.17 | 1.01 |
| 12 | 2.32 | Se 41% | 0.66 | 1.77 | 0.50 | 0.98 |
| 13 | 2.42 | Se 46% | 0.76 | 1.26 | 1.53 | 1.18 |
| 14 | 2.63 | K 56% | 2.07 | 0.65 | 1.22 | 1.31 |
| 15 | 2.64 | Se 45% | 0.54 | 1.40 | 1.20 | 1.05 |
| 16 | 2.82 | K 48% | 3.40 | 0.36 | −0.58 | 1.06 |
| 17 | 2.89 | O 32% | 0.92 | 1.20 | −0.38 | 0.58 |
| 18 | 3.02 | O 39% | 2.15 | 0.56 | 1.86 | 1.52 |
| 19 | 3.06 | K 54% | 2.35 | 0.77 | −0.15 | 0.99 |
| 20 | 3.11 | O 33% | 0.93 | 0.41 | 1.31 | 0.89 |
| 21 | 3.16 | O 82% | 1.61 | −0.01 | 5.44 | 2.35 |
| 22 | 3.33 | O 42% | 0.40 | 1.64 | −0.22 | 0.60 |
| 23 | 3.41 | O 65% | 2.03 | −0.76 | 3.30 | 1.52 |
| 24 | 3.59 | K 37% | 1.16 | 1.69 | 0.75 | 1.20 |
| 25 | 3.69 | K 50% | 1.46 | 1.24 | 0.73 | 1.14 |
| 26 | 3.75 | K 54% | 0.79 | 1.90 | 1.89 | 1.53 |
| 27 | 3.76 | K 54% | −0.99 | 1.62 | −0.37 | 0.09 |
| 28 | 4.01 | K 61% | 3.10 | 0.48 | 0.89 | 1.49 |
| 29 | 4.13 | K 58% | 1.57 | 0.19 | 1.73 | 1.16 |
| 30 | 4.14 | K 88% | 3.31 | −0.01 | 1.01 | 1.44 |
| 31 | 4.17 | K 50% | 1.05 | 1.10 | 0.85 | 1.00 |
| 32 | 4.30 | K 54% | 1.26 | 0.29 | 2.40 | 1.32 |
| 33 | 4.32 | O 49% | 1.72 | 0.55 | 0.90 | 1.06 |
| 34 | 4.54 | O 70% | 0.86 | −0.07 | 0.71 | 0.50 |
| 35 | 4.61 | K 61% | 2.84 | 0.45 | 1.67 | 1.65 |
| 36 | 4.78 | K 64% | 1.92 | −0.20 | 1.71 | 1.14 |
| 37 | 4.85 | K 61% | 1.36 | 1.04 | 3.41 | 1.94 |
| 38 | 4.92 | K 76% | 1.66 | 0.96 | 3.04 | 1.89 |
| 39 | 4.98 | K 85% | 1.16 | 1.70 | 5.24 | 2.70 |
| 40 | 5.15 | K 80% | 0.78 | 1.38 | 4.21 | 2.13 |
| 41 | 5.44 | O 46% | 1.43 | 1.29 | 0.78 | 1.17 |
| 42 | 5.51 | K 57% | 1.21 | 1.44 | 1.01 | 1.22 |
| 43 | 5.63 | K 66% | 0.92 | 1.43 | 0.98 | 1.11 |
| 44 | 5.64 | K 58% | 0.83 | 1.40 | 1.43 | 1.22 |
| 45 | 6.47 | O 65% | 1.39 | 0.28 | 0.56 | 0.74 |
| 46 | 6.71 | O 82% | 1.14 | 0.43 | 0.63 | 0.73 |
| 47 | 7.50 | O 70% | 1.42 | 0.28 | 0.81 | 0.84 |
| 48 | 7.73 | O 71% | 1.46 | 0.22 | 0.59 | 0.76 |
| 49 | 10.84 | O 90% | 0.88 | 0.14 | 0.86 | 0.63 |
| 50 | 10.89 | O 91% | 0.75 | 0.15 | 0.64 | 0.51 |
| 51 | 11.01 | O 90% | 0.46 | 0.25 | 0.18 | 0.29 |
| 52 | 11.30 | O 90% | 0.57 | 0.23 | 0.29 | 0.36 |
| 53 | 11.40 | O 88% | 0.44 | −0.06 | 0.32 | 0.23 |
| 54 | 11.57 | O 90% | 0.43 | 0.03 | 0.33 | 0.26 |
| 55 | 12.04 | O 83% | 0.37 | 0.28 | 0.45 | 0.36 |
| 56 | 12.05 | O 85% | 0.50 | 0.31 | 0.55 | 0.45 |
| 57 | 13.95 | O 78% | 0.53 | 0.17 | 0.27 | 0.32 |
| 58 | 14.33 | O 79% | 0.61 | 0.24 | 0.34 | 0.39 |
| 59 | 14.38 | O 81% | 0.85 | 0.21 | 0.46 | 0.50 |
| 60 | 14.55 | O 82% | 0.62 | 0.15 | 0.46 | 0.41 |
| 61 | 21.44 | O 82% | 0.06 | 0.13 | 0.39 | 0.19 |
| 62 | 21.76 | O 82% | 0.00 | 0.18 | 0.41 | 0.20 |
| 63 | 22.02 | O 81% | 0.32 | 0.08 | 0.20 | 0.20 |
| 64 | 22.04 | O 81% | 0.32 | 0.09 | 0.22 | 0.21 |
| 65 | 23.42 | O 81% | 0.26 | 0.21 | 0.44 | 0.30 |
| 66 | 23.46 | O 81% | 0.27 | 0.22 | 0.44 | 0.31 |
| 67 | 23.92 | O 82% | 0.25 | 0.08 | 0.36 | 0.23 |
| 68 | 24.77 | O 87% | 0.35 | 0.12 | 0.21 | 0.23 |
| 69 | 24.87 | O 88% | 0.14 | 0.16 | 0.49 | 0.26 |
| 70 | 25.12 | O 88% | 0.17 | 0.18 | 0.45 | 0.27 |
| 71 | 25.19 | O 89% | 0.20 | 0.13 | 0.42 | 0.25 |
| 72 | 25.41 | O 84% | 0.16 | 0.25 | 0.55 | 0.32 |

Over the whole mesh, with the branches numbered by frequency at each wave vector:

| Branch | Range (THz) | Mean γ | Its standard deviation | Heat capacity at 300 K (k) | Mostly |
| --- | --- | --- | --- | --- | --- |
| 1 | 0.51i to 1.31 | 0.25 | 1.67 | 0.965 | Ag 42% |
| 2 | 0.10 to 1.33 | 0.62 | 0.58 | 0.995 | Ag 50% |
| 3 | 0.30 to 1.49 | 0.87 | 0.50 | 0.997 | Ag 49% |
| 4 | 0.92 to 1.56 | 0.90 | 0.42 | 0.996 | Ag 56% |
| 5 | 1.20 to 1.64 | 0.79 | 0.38 | 0.996 | Ag 57% |
| 6 | 1.35 to 1.76 | 0.76 | 0.34 | 0.995 | Ag 44% |
| 7 | 1.54 to 1.91 | 1.00 | 0.31 | 0.994 | Ag 29% |
| 8 | 1.59 to 2.03 | 1.05 | 0.31 | 0.993 | Ag 27% |
| 9 | 1.79 to 2.16 | 1.06 | 0.29 | 0.992 | Se 30% |
| 10 | 1.90 to 2.22 | 0.98 | 0.26 | 0.991 | Se 31% |
| 11 | 1.97 to 2.31 | 0.92 | 0.21 | 0.990 | Se 34% |
| 12 | 2.20 to 2.43 | 0.91 | 0.23 | 0.989 | Se 35% |
| 13 | 2.32 to 2.56 | 0.91 | 0.26 | 0.988 | Se 35% |
| 14 | 2.45 to 2.74 | 0.80 | 0.25 | 0.986 | K 31% |
| 15 | 2.56 to 2.86 | 0.93 | 0.27 | 0.984 | K 34% |
| 16 | 2.68 to 2.95 | 0.95 | 0.25 | 0.983 | K 32% |
| 17 | 2.83 to 3.07 | 0.99 | 0.32 | 0.982 | K 33% |
| 18 | 2.92 to 3.16 | 1.04 | 0.31 | 0.981 | K 33% |
| 19 | 3.01 to 3.31 | 1.13 | 0.36 | 0.979 | K 34% |
| 20 | 3.08 to 3.35 | 1.23 | 0.37 | 0.978 | K 37% |
| 21 | 3.18 to 3.42 | 1.30 | 0.38 | 0.977 | O 37% |
| 22 | 3.27 to 3.49 | 1.22 | 0.34 | 0.976 | K 42% |
| 23 | 3.33 to 3.61 | 1.24 | 0.38 | 0.975 | K 40% |
| 24 | 3.42 to 3.68 | 1.14 | 0.36 | 0.974 | K 40% |
| 25 | 3.53 to 3.76 | 1.02 | 0.42 | 0.972 | K 45% |
| 26 | 3.63 to 3.80 | 1.17 | 0.41 | 0.971 | K 46% |
| 27 | 3.72 to 3.89 | 1.34 | 0.36 | 0.970 | K 52% |
| 28 | 3.77 to 4.01 | 1.45 | 0.26 | 0.968 | K 49% |
| 29 | 3.91 to 4.14 | 1.48 | 0.18 | 0.966 | K 54% |
| 30 | 4.01 to 4.25 | 1.47 | 0.21 | 0.964 | K 56% |
| 31 | 4.10 to 4.35 | 1.34 | 0.22 | 0.963 | K 57% |
| 32 | 4.20 to 4.40 | 1.33 | 0.27 | 0.961 | K 54% |
| 33 | 4.28 to 4.52 | 1.15 | 0.25 | 0.959 | K 48% |
| 34 | 4.43 to 4.69 | 1.08 | 0.25 | 0.957 | O 45% |
| 35 | 4.56 to 4.78 | 1.05 | 0.41 | 0.955 | K 51% |
| 36 | 4.64 to 4.94 | 1.34 | 0.55 | 0.952 | K 59% |
| 37 | 4.83 to 5.04 | 1.99 | 0.35 | 0.950 | K 64% |
| 38 | 4.91 to 5.17 | 1.96 | 0.35 | 0.948 | K 68% |
| 39 | 4.99 to 5.32 | 1.83 | 0.34 | 0.945 | K 69% |
| 40 | 5.17 to 5.41 | 1.63 | 0.25 | 0.942 | K 67% |
| 41 | 5.36 to 5.55 | 1.32 | 0.20 | 0.939 | K 62% |
| 42 | 5.49 to 5.68 | 1.33 | 0.24 | 0.936 | K 64% |
| 43 | 5.59 to 5.78 | 1.15 | 0.09 | 0.934 | K 60% |
| 44 | 5.61 to 6.05 | 1.09 | 0.22 | 0.932 | K 56% |
| 45 | 6.41 to 7.25 | 0.81 | 0.04 | 0.906 | O 76% |
| 46 | 6.72 to 7.49 | 0.80 | 0.06 | 0.899 | O 77% |
| 47 | 7.50 to 7.77 | 0.86 | 0.06 | 0.884 | O 70% |
| 48 | 7.70 to 7.90 | 0.83 | 0.07 | 0.880 | O 71% |
| 49 | 10.64 to 10.88 | 0.59 | 0.02 | 0.786 | O 90% |
| 50 | 10.66 to 10.93 | 0.55 | 0.02 | 0.784 | O 90% |
| 51 | 11.00 to 11.17 | 0.32 | 0.02 | 0.775 | O 90% |
| 52 | 11.08 to 11.29 | 0.35 | 0.02 | 0.771 | O 91% |
| 53 | 11.39 to 11.82 | 0.23 | 0.02 | 0.757 | O 88% |
| 54 | 11.57 to 12.01 | 0.29 | 0.08 | 0.749 | O 88% |
| 55 | 11.94 to 12.17 | 0.40 | 0.07 | 0.741 | O 86% |
| 56 | 12.06 to 12.31 | 0.41 | 0.04 | 0.734 | O 86% |
| 57 | 13.76 to 14.32 | 0.30 | 0.03 | 0.671 | O 79% |
| 58 | 13.86 to 14.42 | 0.33 | 0.04 | 0.665 | O 80% |
| 59 | 14.34 to 14.53 | 0.45 | 0.03 | 0.652 | O 81% |
| 60 | 14.54 to 14.95 | 0.45 | 0.02 | 0.642 | O 82% |
| 61 | 21.43 to 21.97 | 0.21 | 0.01 | 0.401 | O 82% |
| 62 | 21.76 to 22.38 | 0.22 | 0.02 | 0.389 | O 82% |
| 63 | 22.03 to 22.95 | 0.21 | 0.01 | 0.376 | O 82% |
| 64 | 22.06 to 23.41 | 0.23 | 0.03 | 0.367 | O 82% |
| 65 | 23.37 to 23.76 | 0.29 | 0.02 | 0.345 | O 82% |
| 66 | 23.45 to 24.02 | 0.28 | 0.03 | 0.341 | O 82% |
| 67 | 23.85 to 24.43 | 0.25 | 0.03 | 0.329 | O 83% |
| 68 | 24.10 to 24.78 | 0.24 | 0.02 | 0.318 | O 84% |
| 69 | 24.85 to 25.07 | 0.26 | 0.01 | 0.305 | O 88% |
| 70 | 25.00 to 25.31 | 0.26 | 0.01 | 0.301 | O 88% |
| 71 | 25.08 to 25.39 | 0.26 | 0.01 | 0.299 | O 88% |
| 72 | 25.17 to 25.48 | 0.27 | 0.02 | 0.296 | O 87% |

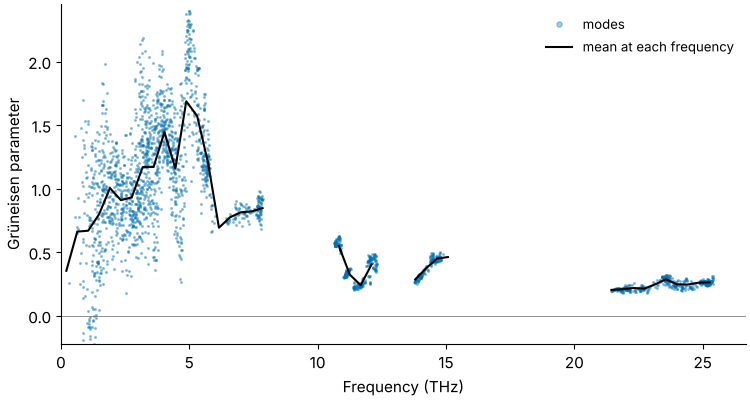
The volume Grüneisen parameters of 2,500 modes of F1 picked at random from the mesh, of which 9 lie outside the plot. A positive one softens as the crystal swells. Modes with a negative one hold 1.1% of the heat capacity at 300 K.

#### Expansion to first order

Warming at a fixed cell builds up a thermal pressure, positive in compression, whose slope with temperature is Σ c·γᵢ/V over the modes, where c is a mode's heat capacity. Letting the cell yield turns that into α = S·Σ c·γ/V. At 300 K, Cv = 2.4627 k per atom and V = 17.839 Å³ per atom, so Cv/V = 1.9059 MPa/K.

| Direction | γ, weighted by heat capacity | Thermal pressure's slope (MPa/K) | α (10⁻⁶/K) |
| --- | --- | --- | --- |
| xx | 1.266 | 2.413 | 40.38 |
| yy | 0.691 | 1.317 | 26.44 |
| zz | 0.898 | 1.712 | 9.68 |
| yz | 0.090 | 0.171 | −28.23 |
| xz | −0.069 | −0.132 | −9.36 |
| xy | 0.078 | 0.149 | −16.44 |

The first three add up to a volume coefficient of 76.5×10⁻⁶/K, and the shears are engineering strains. The tensor's principal values are 0.0, 32.2, 44.3×10⁻⁶/K. Zero-point motion alone swells the static cell by 0.91% in volume. The heat capacity at constant pressure adds T·V·α·C·α, which is 0.0553 k per atom at 300 K.

| T (K) | γ = αBV/Cv | α along a (10⁻⁶/K) | along b | along c | α volume | Volume over the static one (%) | Cp (J/(K mol of atoms)) |
| --- | --- | --- | --- | --- | --- | --- | --- |
| 30 | 0.998 | 10.91 | 8.23 | −2.15 | 16.38 | 0.925 | 3.531 |
| 40 | 1.008 | 15.89 | 12.03 | −1.30 | 25.73 | 0.946 | 5.493 |
| 50 | 1.011 | 20.12 | 15.09 | 0.16 | 34.24 | 0.977 | 7.298 |
| 75 | 0.998 | 27.39 | 20.10 | 3.74 | 49.75 | 1.083 | 10.767 |
| 100 | 0.972 | 31.64 | 22.75 | 6.11 | 58.86 | 1.220 | 13.111 |
| 125 | 0.943 | 34.32 | 24.22 | 7.58 | 64.41 | 1.375 | 14.822 |
| 150 | 0.915 | 36.13 | 25.10 | 8.53 | 68.03 | 1.540 | 16.163 |
| 200 | 0.867 | 38.34 | 26.08 | 9.70 | 72.38 | 1.893 | 18.213 |
| 250 | 0.831 | 39.60 | 26.60 | 10.41 | 74.89 | 2.261 | 19.748 |
| 300 | 0.803 | 40.38 | 26.93 | 10.90 | 76.50 | 2.640 | 20.936 |
| 350 | 0.783 | 40.89 | 27.15 | 11.26 | 77.61 | 3.025 | 21.865 |
| 400 | 0.768 | 41.25 | 27.32 | 11.54 | 78.41 | 3.416 | 22.601 |
| 450 | 0.756 | 41.50 | 27.44 | 11.75 | 79.00 | 3.809 | 23.192 |
| 500 | 0.748 | 41.69 | 27.53 | 11.91 | 79.45 | 4.205 | 23.674 |
| 600 | 0.736 | 41.94 | 27.66 | 12.14 | 80.07 | 5.003 | 24.415 |
| 700 | 0.728 | 42.10 | 27.74 | 12.29 | 80.47 | 5.806 | 24.964 |

Under 30 K the mesh is too coarse for the few modes that count. By 800 K the strain from warming has passed 1.7% in the mean or 3% in one direction, and a theory of first order gives no value.

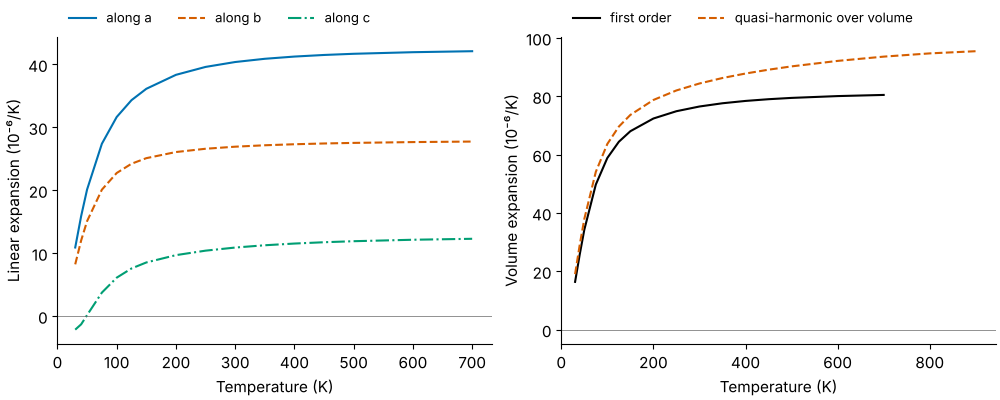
The coefficients of thermal expansion of F1, along the conventional cell's axes to first order (left) and of its volume (right). The first-order curves end before the strain from warming passes 1.7% in the mean or 3% in one direction. The quasi-harmonic curve ends where its least free energy leaves the volumes in the fit, or at 1,000 K.

#### The quasi-harmonic approximation over volume

At each of these volumes the cell's shape and the atoms were relaxed in the static potential, and the phonons were calculated again. Energies are in meV per atom, the static one being measured from the static minimum.

| Change (%) | Volume (Å³/atom) | Static energy | Static pressure (GPa) | Lowest mode (THz) | Mean (THz) | Phonons' free energy at 0 K | 300 K | 600 K | 900 K | In the fit |
| --- | --- | --- | --- | --- | --- | --- | --- | --- | --- | --- |
| −3.5 | 17.215 | 1.46 | 0.775 | 0.49i | 8.624 | 53.50 | 4.92 | −112.58 | −267.62 | yes |
| −2.0 | 17.483 | 0.46 | 0.422 | 0.51i | 8.571 | 53.17 | 3.97 | −114.37 | −270.28 | yes |
| −1.0 | 17.661 | 0.11 | 0.205 | 0.52i | 8.538 | 52.96 | 3.34 | −115.57 | −272.06 | yes |
| 0.0 | 17.839 | 0.00 | 0.000 | 0.51i | 8.504 | 52.76 | 2.75 | −116.70 | −273.72 | yes |
| 1.0 | 18.018 | 0.11 | −0.195 | 0.51i | 8.472 | 52.55 | 2.15 | −117.82 | −275.39 | yes |
| 2.0 | 18.196 | 0.43 | −0.378 | 0.51i | 8.439 | 52.35 | 1.54 | −118.98 | −277.11 | yes |
| 3.5 | 18.464 | 1.28 | −0.629 | 0.51i | 8.391 | 52.05 | 0.67 | −120.61 | −279.52 | yes |
| 5.0 | 18.731 | 2.51 | −0.849 | 0.50i | 8.346 | 51.77 | −0.19 | −122.25 | −281.95 | yes |
| 7.0 | 19.088 | 4.69 | −1.094 | 0.50i | 8.290 | 51.43 | −1.27 | −124.30 | −284.97 | yes |
| 9.5 | 19.534 | 8.08 | −1.334 | 0.50i | 8.227 | 51.04 | −2.49 | −126.60 | −288.37 | yes |

Modes that are imaginary or under 0.1 THz are left out of the sums, and take their entropy with them. So the fit uses the longest run of volumes round the static one in which a real lowest mode keeps a third of its frequency, the share that is left out changes by under 0.05%, the cell relaxed, and the results lie on smooth curves.

The static energy is fitted by a third-order Birch–Murnaghan curve, which gives the calculated pressures within 0.03 GPa, and the phonons' free energy by a parabola, which misses it at 300 K by at most 0.033 meV per atom. Their sum F is least at the equilibrium volume. There B = V·∂²F/∂V², α = (∂s/∂V)/B with s the entropy, and Cp = Cv + T·V·B·α².

| T (K) | Volume (Å³/atom) | B (GPa) | α volume (10⁻⁶/K) | The same to first order | Cp (J/(K mol of atoms)) |
| --- | --- | --- | --- | --- | --- |
| 0 | 17.9983 | 19.4 | 0.0 | 0.0 | 0.000 |
| 50 | 18.0123 | 19.3 | 37.9 | 34.2 | 7.384 |
| 75 | 18.0337 | 19.2 | 54.1 | 49.7 | 10.849 |
| 100 | 18.0604 | 19.0 | 63.7 | 58.9 | 13.180 |
| 125 | 18.0905 | 18.9 | 69.6 | 64.4 | 14.879 |
| 150 | 18.1230 | 18.7 | 73.6 | 68.0 | 16.210 |
| 200 | 18.1926 | 18.4 | 78.7 | 72.4 | 18.243 |
| 250 | 18.2656 | 18.1 | 82.0 | 74.9 | 19.764 |
| 300 | 18.3416 | 17.7 | 84.4 | 76.5 | 20.939 |
| 350 | 18.4204 | 17.4 | 86.3 | 77.6 | 21.857 |
| 400 | 18.5004 | 17.1 | 87.8 | 78.4 | 22.581 |
| 450 | 18.5828 | 16.8 | 89.1 | 79.0 | 23.160 |
| 500 | 18.6663 | 16.5 | 90.3 | 79.5 | 23.631 |
| 600 | 18.8373 | 15.9 | 92.1 | 80.1 | 24.347 |
| 700 | 19.0130 | 15.3 | 93.6 | 80.5 | 24.868 |
| 800 | 19.1933 | 14.8 | 94.7 | none | 25.269 |
| 900 | 19.3765 | 14.3 | 95.5 | none | 25.588 |

By 1000 K the least free energy has left the volumes in the fit, and no value is given.

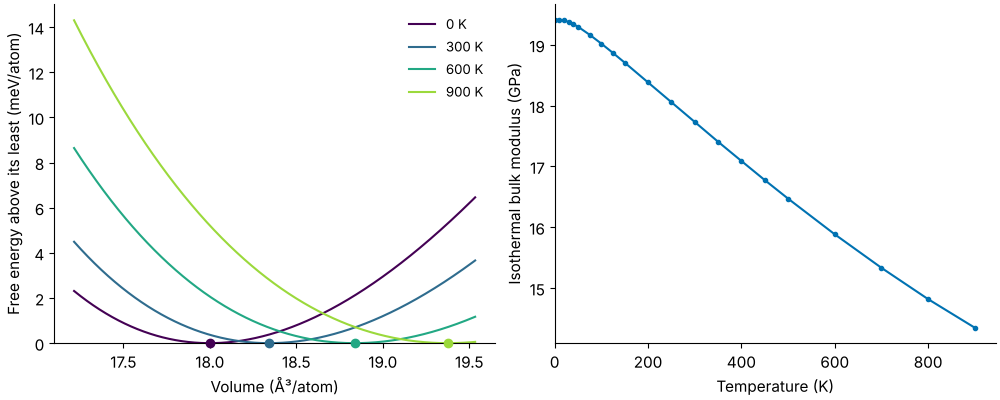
The fitted quasi-harmonic free energy of F1 against volume, each curve measured from its own lowest value, with a dot on each minimum that lies inside the range (left). The bulk modulus is the curvature at the minimum (right).

#### Error bars

The first-order calculation was repeated with a supercell of 144 atoms, a mesh of 8×6×4 and strains of ±1.0%. Its lowest mode is 0.31i THz. At 300 K the two runs give the following.

| Run | α along a (10⁻⁶/K) | along b | along c | α volume | γ = αBV/Cv | Static B (GPa) | Cp (J/(K mol of atoms)) | Entropy (J/(K mol of atoms)) |
| --- | --- | --- | --- | --- | --- | --- | --- | --- |
| Main | 40.38 | 26.93 | 10.90 | 76.50 | 0.80 | 20.01 | 20.94 | 30.04 |
| Repeated | 41.74 | 28.47 | 10.31 | 78.72 | 0.83 | 20.05 | 20.97 | 30.09 |

The fit over volume was repeated without an outer volume.

| Fit | B (GPa) | α volume (10⁻⁶/K) |
| --- | --- | --- |
| All volumes | 17.73 | 84.39 |
| Without the smallest | 17.94 | 83.64 |
| Without the largest | 17.68 | 85.32 |

The potential was tested against r²SCAN+rVV10 in a cell of 24 atoms of F1, at rest and with every atom moved at random by about 0.06 Å along each axis, one way and then the opposite way. The part of the forces that changes sign is harmonic, and the part that keeps its sign is anharmonic.

| Part | DFT's rms force (eV/Å) | The potential's over DFT's, by least squares | Rms miss |
| --- | --- | --- | --- |
| Harmonic | 1.7212 | 0.98 | 2% |
| Anharmonic | 0.8145 | 0.99 | 1% |

Scaling each set of constants to match DFT gives a further row. The expansion goes as the cubic constants over the square of the harmonic ones, γ as their plain ratio, B as the harmonic ones, and the entropy as −1.5R times their logarithm.

| Value | Source | Arithmetic | Change |
| --- | --- | --- | --- |
| Volume expansion, first order (10⁻⁶/K) | supercell, mesh and strain | 78.72 − 76.50 | 2.22 |
| Volume expansion, first order (10⁻⁶/K) | the two theories | 84.39 − 76.50 | 7.89 |
| Volume expansion, first order (10⁻⁶/K) | the potential against DFT | 76.50 × (0.98²/0.99 − 1) | −2.29 |
| Volume expansion, quasi-harmonic over volume (10⁻⁶/K) | the two theories | 76.50 − 84.39 | −7.89 |
| Volume expansion, quasi-harmonic over volume (10⁻⁶/K) | the fit's range | 85.32 − 84.39 | 0.93 |
| Volume expansion, quasi-harmonic over volume (10⁻⁶/K) | the potential against DFT | 84.39 × (0.98²/0.99 − 1) | −2.52 |
| Grüneisen parameter, αBV/Cv | supercell, mesh and strain | 0.83 − 0.80 | 0.03 |
| Grüneisen parameter, αBV/Cv | the two theories | 7.89 × 0.0105, which is BV/Cv in 10⁶ K | 0.08 |
| Grüneisen parameter, αBV/Cv | the potential against DFT | 0.80 × (0.98/0.99 − 1) | −0.01 |
| Cp (J/(K mol of atoms)) | supercell, mesh and strain | 20.97 − 20.94 | 0.03 |
| Cp (J/(K mol of atoms)) | the expansion's bar | 2 × 8.51/76.54 × 0.46, which is Cp − Cv; 76.54 is the sum of the principal expansions without their signs | 0.10 |
| Vibrational entropy (J/(K mol of atoms)) | supercell, mesh and strain | 30.09 − 30.04 | 0.05 |
| Vibrational entropy (J/(K mol of atoms)) | the potential against DFT | 1.5R × ln 0.98 | −0.25 |
| Static bulk modulus (GPa) | supercell, mesh and strain | 20.05 − 20.01 | 0.04 |
| Static bulk modulus (GPa) | the potential against DFT | 20.01 × (1/0.98 − 1) | 0.41 |
| Bulk modulus, quasi-harmonic over volume (GPa) | the fit's range | 17.94 − 17.73 | 0.21 |
| Bulk modulus, quasi-harmonic over volume (GPa) | the potential against DFT | 17.73 × (1/0.98 − 1) | 0.36 |

A value's bar is the root of the sum of the squares of its changes, and at least one in the last place that is printed.

### The polymorph's values

| At 300 K | Value | Error bar | The bar covers |
| --- | --- | --- | --- |
| Volume expansion, first order (10⁻⁶/K) | 76.5 | ±8.5 | supercell, mesh and strain; the two theories; the potential against DFT |
| Volume expansion, quasi-harmonic over volume (10⁻⁶/K) | 84.4 | ±8.3 | the two theories; the fit's range; the potential against DFT |
| Grüneisen parameter, αBV/Cv | 0.80 | ±0.09 | supercell, mesh and strain; the two theories; the potential against DFT |
| Cp (J/(K mol of atoms)) | 20.94 | ±0.10 | supercell, mesh and strain; the expansion's bar |
| Vibrational entropy (J/(K mol of atoms)) | 30.04 | ±0.25 | supercell, mesh and strain; the potential against DFT |
| Static bulk modulus (GPa) | 20.0 | ±0.4 | supercell, mesh and strain; the potential against DFT |
| Bulk modulus, quasi-harmonic over volume (GPa) | 17.7 | ±0.4 | the fit's range; the potential against DFT |
| Cp (J/(g K)) | 0.524 | ±0.003 | supercell, mesh and strain; the expansion's bar |
| Debye temperature of the hot limit, from the mean square frequency (K) | 710 | not calculated | nothing |

The linear expansion of F1 at 300 K, to first order and in 10⁻⁶/K, is:

| Run | Along a | Along b | Along c | Least principal value | Middle | Greatest |
| --- | --- | --- | --- | --- | --- | --- |
| Main | 40.4 | 26.9 | 10.9 | 0.0 | 32.2 | 44.3 |
| Repeated with other settings | 41.7 | 28.5 | 10.3 | −1.2 | 34.0 | 45.9 |

As a test, six supercells were drawn from the harmonic phonons' own distribution of displacements, with zero-point motion. This is the rms force that the harmonic constants miss in them, as a share of the whole, at the first of 100, 300 and 600 K where it passes 40%. A large share need not shift an element's mean frequency much.

| T (K) | All atoms of F1 | O | K | Se | Ag |
| --- | --- | --- | --- | --- | --- |
| 300 | 36% | 38% | 41% | 32% | 39% |
| 600 | 50% | 54% | 54% | 42% | 60% |

No bar covers anharmonicity beyond the quasi-harmonic level or the functional's error. The test against DFT enters only as overall ratios of the forces in a fixed cell, and strains nothing, so the potential's error can be far over these bars, most of all in the bulk modulus. With the force constants interpolated between the supercell's own wave vectors, F1 has imaginary modes down to 0.51i THz, which are left out of any sum that meets them. At q = (−2/15, 2/15, 1/15) in the conventional cell's reciprocal axes, interpolation gives 0.51i THz, and a supercell that holds that wave vector gives 0.53 THz. So that mode is an artefact of the interpolation. False softness tends to overstate the atoms' thermal motion, and makes other values that hang on the lowest modes less sure. In F1 50% of the rms force at 600 K isn't harmonic, so its values at that temperature and above are rough. For K in F1 41% of the rms force isn't harmonic at 300 K, so that element's motion is rough from there. No separate long-range electric term is added to the phonons, so the splitting of longitudinal from transverse optical modes is missing at Γ and rough near it. Values above room temperature assume that the phase survives.

## Thermal conductivity of the lattice of polymorph F1

The phonons here are calculated in the learned interatomic potential that was used for the structure search.

Phonons carry heat in two ways. Each mode travels as a particle until it is scattered, which gives κ = Σ c·v·v·τ/V from its heat capacity c, group velocity v and lifetime τ. Where branches lie closer together than their widths, heat also passes between them like a wave. That second part, the coherence, comes from the terms of the Green–Kubo formula that join two different branches at one wave vector, each weighted by a Lorentzian of their difference in frequency with the sum of their widths. It is negligible in simple crystals, but its share grows with temperature, and it can dominate in large or soft cells. Both need the modes' widths, and so the cubic part of the energy.

Polymorph F1's values are those of ordering F1-1 (P-1, 24 atoms) alone. It stands for 100% of the weight at 300 K, which is its own and that of any other orderings that weren't calculated and are assigned to it. It is periodic, so disorder among the sites isn't included.

### Polymorph F1

The structure (24 atoms in the primitive cell) is at rest in the potential, and its harmonic constants come from a supercell of 312 atoms.

#### How anharmonic it is

Six supercells were drawn at each temperature from the harmonic phonons' own distribution of displacements, with zero-point motion and without modes under 0.3 THz. The measure is the rms of the force that the harmonic constants miss, over the rms of the whole force. Perturbation theory is taken here to be rough where that passes 0.4.

| T (K) | All atoms | O | K | Se | Ag |
| --- | --- | --- | --- | --- | --- |
| 100 | 0.209 | 0.216 | 0.247 | 0.196 | 0.258 |
| 300 | 0.356 | 0.377 | 0.408 | 0.321 | 0.394 |
| 600 | 0.500 | 0.543 | 0.539 | 0.417 | 0.602 |

#### Third-order force constants

Each atom of the primitive cell was moved by ±0.03 Å along each axis, together with each atom within 5.90 Å of it, in a supercell of 96 atoms. That took 41,472 supercells. From the force F on a third atom, Φ = −[F(+,+) − F(+,−) − F(−,+) + F(−,−)]/(4h²), where h is the step. The constants were kept for the 30,960 ordered sets of three atoms, the first in the primitive cell, that all lie within that range of one another. They should not depend on the order of the three, and averaging over the orders changed them by 0.31%. They should also sum to zero over any one atom, since moving the whole crystal costs nothing. The cut-off breaks that rule slightly, and restoring it changed them by 0.27%.

#### Widths

A mode decays into two others, or merges with one, at a rate given by the golden rule, and its width is that rate over 2π. The sum runs over a mesh of 224 wave vectors, of which 114 are distinct, with tetrahedra for the conservation of energy. Natural isotopes add a width that doesn't depend on temperature. Widths here are full widths in THz, and a lifetime is τ = 1/(2π × width). These are the optical modes at Γ. The rule fails for a mode that is wider than its frequency, and overstates the isotopes' width in a flat branch. No separate long-range electric term is added to the phonons, so the splitting of longitudinal from transverse optical modes is missing at Γ and rough near it.

| Mode | THz | Width at 100 K | 300 K | 600 K | From isotopes | Lifetime at 300 K (ps) |
| --- | --- | --- | --- | --- | --- | --- |
| 4 | 1.05 | 0.0364 | 0.1182 | 0.2385 | 0.0001 | 1.35 |
| 5 | 1.25 | 0.0220 | 0.0775 | 0.1577 | 0.0002 | 2.05 |
| 6 | 1.35 | 0.0351 | 0.1164 | 0.2354 | 0.0001 | 1.37 |
| 7 | 1.70 | 0.0308 | 0.1053 | 0.2139 | 0.0002 | 1.51 |
| 8 | 1.82 | 0.0313 | 0.1070 | 0.2171 | 0.0002 | 1.48 |
| 9 | 1.92 | 0.0344 | 0.1179 | 0.2392 | 0.0003 | 1.35 |
| 10 | 1.94 | 0.0326 | 0.1110 | 0.2253 | 0.0003 | 1.43 |
| 11 | 2.02 | 0.0360 | 0.1206 | 0.2441 | 0.0003 | 1.32 |
| 12 | 2.32 | 0.0382 | 0.1309 | 0.2661 | 0.0007 | 1.21 |
| 13 | 2.42 | 0.0798 | 0.2544 | 0.5127 | 0.0011 | 0.623 |
| 14 | 2.63 | 0.0521 | 0.1766 | 0.3584 | 0.0001 | 0.900 |
| 15 | 2.64 | 0.0438 | 0.1451 | 0.2939 | 0.0004 | 1.09 |
| 16 | 2.82 | 0.0782 | 0.2504 | 0.5047 | 0.0005 | 0.635 |
| 17 | 2.89 | 0.0543 | 0.1759 | 0.3551 | 0.0005 | 0.902 |
| 18 | 3.02 | 0.0558 | 0.1883 | 0.3823 | 0.0007 | 0.842 |
| 19 | 3.06 | 0.0886 | 0.2800 | 0.5638 | 0.0006 | 0.567 |
| 20 | 3.11 | 0.0454 | 0.1461 | 0.2949 | 0.0007 | 1.08 |
| 21 | 3.16 | 0.0964 | 0.3419 | 0.7002 | 0.0003 | 0.465 |
| 22 | 3.33 | 0.0732 | 0.2332 | 0.4720 | 0.0013 | 0.679 |
| 23 | 3.41 | 0.1111 | 0.3861 | 0.7881 | 0.0006 | 0.412 |
| 24 | 3.59 | 0.0895 | 0.2770 | 0.5565 | 0.0008 | 0.573 |
| 25 | 3.69 | 0.0859 | 0.2726 | 0.5496 | 0.0010 | 0.582 |
| 26 | 3.75 | 0.1012 | 0.3146 | 0.6327 | 0.0015 | 0.504 |
| 27 | 3.76 | 0.0775 | 0.2369 | 0.4752 | 0.0013 | 0.668 |
| 28 | 4.01 | 0.1145 | 0.3567 | 0.7175 | 0.0012 | 0.445 |
| 29 | 4.13 | 0.0724 | 0.2266 | 0.4560 | 0.0027 | 0.694 |
| 30 | 4.14 | 0.0675 | 0.2075 | 0.4166 | 0.0047 | 0.750 |
| 31 | 4.17 | 0.0880 | 0.2650 | 0.5307 | 0.0011 | 0.598 |
| 32 | 4.30 | 0.0707 | 0.2210 | 0.4457 | 0.0015 | 0.715 |
| 33 | 4.32 | 0.1325 | 0.4047 | 0.8126 | 0.0011 | 0.392 |
| 34 | 4.54 | 0.1238 | 0.3821 | 0.7682 | 0.0009 | 0.416 |
| 35 | 4.61 | 0.1022 | 0.3043 | 0.6096 | 0.0009 | 0.522 |
| 36 | 4.78 | 0.1009 | 0.2956 | 0.5908 | 0.0015 | 0.536 |
| 37 | 4.85 | 0.1179 | 0.3405 | 0.6789 | 0.0024 | 0.464 |
| 38 | 4.92 | 0.0963 | 0.2771 | 0.5524 | 0.0100 | 0.554 |
| 39 | 4.98 | 0.0829 | 0.2432 | 0.4858 | 0.0040 | 0.644 |
| 40 | 5.15 | 0.0940 | 0.2710 | 0.5404 | 0.0047 | 0.577 |
| 41 | 5.44 | 0.1102 | 0.3443 | 0.6965 | 0.0011 | 0.461 |
| 42 | 5.51 | 0.1311 | 0.4275 | 0.8709 | 0.0029 | 0.370 |
| 43 | 5.63 | 0.1579 | 0.4894 | 0.9892 | 0.0035 | 0.323 |
| 44 | 5.64 | 0.0973 | 0.3106 | 0.6303 | 0.0052 | 0.504 |
| 45 | 6.47 | 0.2212 | 0.6584 | 1.3260 | 0.0005 | 0.242 |
| 46 | 6.71 | 0.2877 | 0.8069 | 1.6171 | 0.0002 | 0.197 |
| 47 | 7.50 | 0.1500 | 0.4808 | 1.0073 | 0.0000 | 0.331 |
| 48 | 7.73 | 0.1371 | 0.4294 | 0.9024 | 0.0060 | 0.366 |
| 49 | 10.84 | 0.1191 | 0.2924 | 0.5742 | 0.0107 | 0.525 |
| 50 | 10.89 | 0.1288 | 0.3177 | 0.6244 | 0.0068 | 0.490 |
| 51 | 11.01 | 0.2466 | 0.5513 | 1.0656 | 0.0002 | 0.289 |
| 52 | 11.30 | 0.2306 | 0.5075 | 0.9798 | 0.0000 | 0.314 |
| 53 | 11.40 | 0.0994 | 0.2259 | 0.4380 | 0.0022 | 0.698 |
| 54 | 11.57 | 0.0946 | 0.2133 | 0.4130 | 0.0026 | 0.737 |
| 55 | 12.04 | 0.0699 | 0.1756 | 0.3462 | 0.0158 | 0.831 |
| 56 | 12.05 | 0.0812 | 0.2011 | 0.3957 | 0.0131 | 0.743 |
| 57 | 13.95 | 0.0851 | 0.2000 | 0.3932 | 0.0176 | 0.732 |
| 58 | 14.33 | 0.1359 | 0.3166 | 0.6299 | 0.0051 | 0.495 |
| 59 | 14.38 | 0.1346 | 0.4604 | 0.9987 | 0.0059 | 0.341 |
| 60 | 14.55 | 0.1050 | 0.4175 | 0.9308 | 0.0011 | 0.380 |
| 61 | 21.44 | 0.1408 | 0.2502 | 0.4581 | 0.0000 | 0.636 |
| 62 | 21.76 | 0.8210 | 1.2606 | 2.2086 | 0.0163 | 0.125 |
| 63 | 22.02 | 0.1473 | 0.3186 | 0.6112 | 0.0045 | 0.493 |
| 64 | 22.04 | 0.2284 | 0.4455 | 0.8351 | 0.0098 | 0.350 |
| 65 | 23.42 | 0.0695 | 0.1979 | 0.3967 | 0.0110 | 0.762 |
| 66 | 23.46 | 0.0765 | 0.1946 | 0.3821 | 0.0390 | 0.681 |
| 67 | 23.92 | 0.0668 | 0.2066 | 0.4174 | 0.0203 | 0.702 |
| 68 | 24.77 | 0.0783 | 0.1856 | 0.3546 | 0.0009 | 0.853 |
| 69 | 24.87 | 0.0606 | 0.1475 | 0.2831 | 0.0120 | 0.998 |
| 70 | 25.12 | 0.0421 | 0.0983 | 0.1872 | 0.0473 | 1.09 |
| 71 | 25.19 | 0.0576 | 0.1327 | 0.2518 | 0.0627 | 0.814 |
| 72 | 25.41 | 0.0542 | 0.1274 | 0.2429 | 0.0278 | 1.03 |

Over the whole mesh at 300 K, with the branches numbered by frequency and the means weighted by heat capacity:

| Branch | Mean THz | Heat capacity (kJ/(m³ K)) | Mean speed (km/s) | Mean width (THz) | Particle conductivity (mW/(m K)) |
| --- | --- | --- | --- | --- | --- |
| 1 | 0.92 | 30.9 | 1.557 | 0.0705 | 213.5 |
| 2 | 1.04 | 32.0 | 1.152 | 0.0715 | 112.2 |
| 3 | 1.19 | 32.0 | 0.985 | 0.0883 | 45.4 |
| 4 | 1.31 | 32.1 | 0.743 | 0.0957 | 16.9 |
| 5 | 1.43 | 32.1 | 0.615 | 0.1019 | 9.1 |
| 6 | 1.57 | 32.1 | 0.609 | 0.1150 | 7.7 |
| 7 | 1.72 | 32.0 | 0.588 | 0.1122 | 6.9 |
| 8 | 1.83 | 32.0 | 0.708 | 0.1198 | 10.1 |
| 9 | 1.95 | 32.0 | 0.524 | 0.1255 | 4.8 |
| 10 | 2.06 | 32.0 | 0.585 | 0.1275 | 6.2 |
| 11 | 2.18 | 31.9 | 0.563 | 0.1297 | 6.0 |
| 12 | 2.32 | 31.9 | 0.480 | 0.1810 | 3.3 |
| 13 | 2.43 | 31.8 | 0.471 | 0.1918 | 2.6 |
| 14 | 2.57 | 31.8 | 0.567 | 0.1958 | 3.5 |
| 15 | 2.71 | 31.7 | 0.569 | 0.1958 | 3.4 |
| 16 | 2.82 | 31.7 | 0.535 | 0.1993 | 3.0 |
| 17 | 2.94 | 31.7 | 0.431 | 0.1954 | 2.1 |
| 18 | 3.02 | 31.6 | 0.452 | 0.1977 | 2.3 |
| 19 | 3.14 | 31.6 | 0.440 | 0.2260 | 2.0 |
| 20 | 3.22 | 31.5 | 0.435 | 0.2454 | 1.7 |
| 21 | 3.29 | 31.5 | 0.417 | 0.2726 | 1.3 |
| 22 | 3.37 | 31.5 | 0.455 | 0.2584 | 1.8 |
| 23 | 3.45 | 31.4 | 0.468 | 0.2701 | 1.9 |
| 24 | 3.55 | 31.4 | 0.443 | 0.2620 | 1.6 |
| 25 | 3.64 | 31.4 | 0.464 | 0.2625 | 1.6 |
| 26 | 3.73 | 31.3 | 0.358 | 0.2758 | 1.0 |
| 27 | 3.81 | 31.3 | 0.333 | 0.3008 | 0.7 |
| 28 | 3.90 | 31.2 | 0.408 | 0.3035 | 1.1 |
| 29 | 4.01 | 31.2 | 0.408 | 0.2751 | 1.2 |
| 30 | 4.13 | 31.1 | 0.382 | 0.2869 | 1.0 |
| 31 | 4.22 | 31.1 | 0.420 | 0.2935 | 1.2 |
| 32 | 4.31 | 31.0 | 0.434 | 0.3157 | 1.2 |
| 33 | 4.42 | 30.9 | 0.352 | 0.3345 | 0.8 |
| 34 | 4.54 | 30.9 | 0.387 | 0.3355 | 0.9 |
| 35 | 4.68 | 30.8 | 0.367 | 0.3438 | 0.8 |
| 36 | 4.81 | 30.7 | 0.393 | 0.3151 | 1.0 |
| 37 | 4.93 | 30.6 | 0.291 | 0.3196 | 0.5 |
| 38 | 5.02 | 30.6 | 0.416 | 0.3116 | 1.2 |
| 39 | 5.18 | 30.5 | 0.400 | 0.3261 | 1.0 |
| 40 | 5.32 | 30.4 | 0.295 | 0.3179 | 0.6 |
| 41 | 5.47 | 30.3 | 0.340 | 0.3505 | 0.7 |
| 42 | 5.57 | 30.2 | 0.263 | 0.3788 | 0.4 |
| 43 | 5.68 | 30.1 | 0.305 | 0.3383 | 0.6 |
| 44 | 5.78 | 30.0 | 0.439 | 0.3401 | 1.4 |
| 45 | 6.84 | 29.2 | 0.892 | 0.8886 | 1.7 |
| 46 | 7.09 | 29.0 | 0.819 | 0.7922 | 1.5 |
| 47 | 7.65 | 28.5 | 0.319 | 0.5584 | 0.4 |
| 48 | 7.78 | 28.4 | 0.249 | 0.5312 | 0.2 |
| 49 | 10.75 | 25.3 | 0.247 | 0.3197 | 0.3 |
| 50 | 10.80 | 25.3 | 0.268 | 0.3355 | 0.4 |
| 51 | 11.08 | 25.0 | 0.211 | 0.4108 | 0.2 |
| 52 | 11.19 | 24.9 | 0.229 | 0.3995 | 0.2 |
| 53 | 11.57 | 24.4 | 0.420 | 0.1874 | 1.4 |
| 54 | 11.80 | 24.2 | 0.475 | 0.1847 | 2.1 |
| 55 | 12.04 | 23.9 | 0.253 | 0.2075 | 0.5 |
| 56 | 12.22 | 23.7 | 0.257 | 0.2365 | 0.4 |
| 57 | 13.94 | 21.6 | 0.550 | 0.2320 | 1.7 |
| 58 | 14.11 | 21.4 | 0.601 | 0.2749 | 1.7 |
| 59 | 14.45 | 21.0 | 0.329 | 0.4064 | 0.4 |
| 60 | 14.73 | 20.7 | 0.454 | 0.3692 | 0.7 |
| 61 | 21.62 | 12.9 | 0.506 | 0.6046 | 0.3 |
| 62 | 22.03 | 12.5 | 0.702 | 0.8584 | 0.5 |
| 63 | 22.44 | 12.1 | 0.987 | 0.3411 | 2.7 |
| 64 | 22.75 | 11.8 | 1.615 | 0.2618 | 10.3 |
| 65 | 23.51 | 11.1 | 0.534 | 0.2047 | 1.0 |
| 66 | 23.66 | 11.0 | 0.788 | 0.2080 | 2.5 |
| 67 | 24.06 | 10.6 | 0.852 | 0.1823 | 3.5 |
| 68 | 24.47 | 10.3 | 0.831 | 0.1418 | 3.0 |
| 69 | 24.95 | 9.8 | 0.292 | 0.1900 | 0.3 |
| 70 | 25.12 | 9.7 | 0.355 | 0.1675 | 0.5 |
| 71 | 25.19 | 9.6 | 0.359 | 0.1673 | 0.6 |
| 72 | 25.31 | 9.6 | 0.399 | 0.1670 | 0.6 |

The heat capacity comes to 1.91 MJ/(m³ K), and the last column to 0.528 W/(m K). The mean mode moves at 0.50 km/s and has a width of 0.28 THz, against a mean spacing between branches of 25.48/72 = 0.35 THz. Weighted by the particle conductivity, the median speed is 2.21 km/s, the median lifetime 2.9 ps and the median mean free path 8.9 nm.

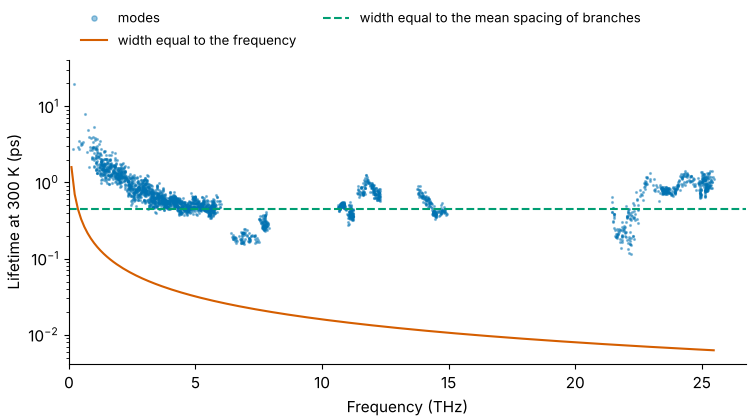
The lifetimes at 300 K of 2,500 modes of F1, picked at random from the mesh's distinct wave vectors. Modes below the dashed line overlap their neighbours, as do some above it where branches crowd. Below the solid line a mode would hardly oscillate, and none of those drawn lies there.

#### The conductivity

Conductivities are in W/(m K). x, y and z are the Cartesian axes in which the conventional cell's unit vectors are a = (1.000, 0.000, 0.000), b = (−0.028, 1.000, 0.000), c = (−0.018, −0.037, 0.999).

| T (K) | xx | yy | zz | yz | xz | xy | Mean as particles | Mean between branches | Mean in total | Width ÷ frequency, capped at 100%, mean by heat capacity |
| --- | --- | --- | --- | --- | --- | --- | --- | --- | --- | --- |
| 50 | 4.625 | 3.961 | 3.950 | 0.765 | 1.998 | 0.693 | 4.104 | 0.075 | 4.179 | 0.9% |
| 100 | 2.012 | 1.622 | 1.696 | 0.295 | 0.767 | 0.285 | 1.619 | 0.157 | 1.777 | 2.2% |
| 150 | 1.418 | 1.098 | 1.199 | 0.196 | 0.493 | 0.196 | 1.032 | 0.206 | 1.238 | 3.3% |
| 200 | 1.167 | 0.876 | 0.993 | 0.155 | 0.371 | 0.159 | 0.771 | 0.240 | 1.012 | 4.3% |
| 300 | 0.945 | 0.681 | 0.821 | 0.120 | 0.255 | 0.127 | 0.528 | 0.288 | 0.816 | 6.1% |
| 400 | 0.841 | 0.593 | 0.747 | 0.103 | 0.199 | 0.113 | 0.407 | 0.320 | 0.727 | 7.8% |
| 500 | 0.781 | 0.542 | 0.706 | 0.094 | 0.167 | 0.105 | 0.332 | 0.345 | 0.676 | 9.6% |
| 600 | 0.742 | 0.509 | 0.680 | 0.088 | 0.146 | 0.100 | 0.280 | 0.364 | 0.644 | 11.3% |
| 750 | 0.705 | 0.478 | 0.656 | 0.082 | 0.126 | 0.096 | 0.227 | 0.386 | 0.613 | 13.9% |
| 900 | 0.684 | 0.458 | 0.643 | 0.078 | 0.113 | 0.093 | 0.191 | 0.405 | 0.595 | 16.6% |

At 300 K the principal values are 0.607, 0.637 and 1.20, and the terms between branches give 35% of the mean. From 300 to 600 K the mean goes as T to the power −0.34, where particles with a classical heat capacity would give −1. The value at 50 K hangs on few modes, and is the least sure.

With the heat capacity C, the mean conductivity gives the diffusivity κ/C, which sets how fast a change of temperature spreads, and the effusivity √(κC), which sets how much heat a surface takes up.

| T (K) | κ (W/(m K)) | C (MJ/(m³ K)) | Diffusivity (mm²/s) | Effusivity (W √s/(m² K)) |
| --- | --- | --- | --- | --- |
| 100 | 1.78 | 1.21 | 1.47 | 1470 |
| 300 | 0.816 | 1.91 | 0.428 | 1250 |
| 600 | 0.644 | 2.18 | 0.296 | 1180 |

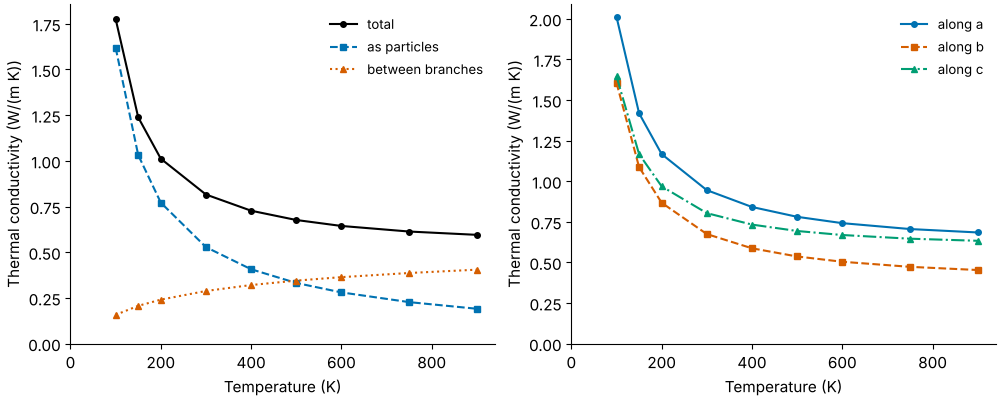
The lattice's thermal conductivity of F1, from the first run (on a mesh, with Lorentzian lines), as the mean over directions with its two parts (left), and in total along the conventional cell's axes (right).

#### Which phonons carry it

| Frequency (THz) | Particle conductivity at 300 K (mW/(m K)) |
| --- | --- |
| 0.00 to 1.27 | 381.1 |
| 1.27 to 2.55 | 64.7 |
| 2.55 to 3.82 | 26.6 |
| 3.82 to 5.10 | 11.2 |
| 5.10 to 6.37 | 4.5 |
| 6.37 to 7.64 | 3.4 |
| 7.64 to 8.92 | 0.4 |
| 8.92 to 10.19 | 0.0 |
| 10.19 to 11.46 | 1.2 |
| 11.46 to 12.74 | 4.3 |
| 12.74 to 14.01 | 1.4 |
| 14.01 to 15.29 | 3.1 |
| 15.29 to 16.56 | 0.0 |
| 16.56 to 17.83 | 0.0 |
| 17.83 to 19.11 | 0.0 |
| 19.11 to 20.38 | 0.0 |
| 20.38 to 21.65 | 0.2 |
| 21.65 to 22.93 | 8.9 |
| 22.93 to 24.20 | 11.4 |
| 24.20 to 25.48 | 5.5 |

| Mean free path up to (nm) | Share of the particle conductivity |
| --- | --- |
| 0.12 | 0.4% |
| 0.24 | 2.7% |
| 0.48 | 8.6% |
| 0.96 | 16.3% |
| 1.9 | 25.2% |
| 3.9 | 34.4% |
| 7.7 | 47.6% |
| 15 | 59.2% |
| 31 | 80.1% |
| 62 | 82.9% |

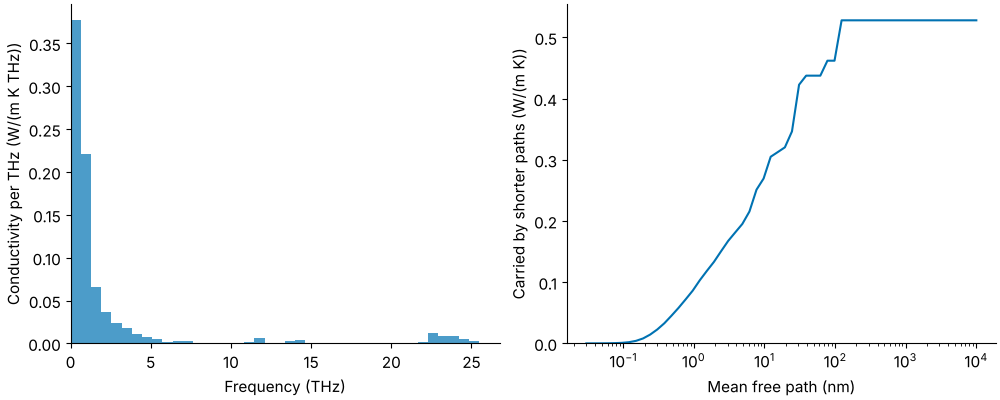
Which phonons of F1 carry the particle part of the conductivity at 300 K, by frequency (left) and accumulated over mean free path (right). Half of it comes from under 0.7 THz, and half from paths shorter than 8.9 nm.

Walls a distance L apart add a rate of about v/L to each mode. This is the mean conductivity with them, taking the terms between branches as unchanged, beside that of an isotopically pure crystal.

| T (K) | Large crystal | L = 10 nm | L = 30 nm | L = 100 nm | L = 1,000 nm | No isotopes |
| --- | --- | --- | --- | --- | --- | --- |
| 100 | 1.78 | 0.639 | 0.900 | 1.21 | 1.64 | 1.78 |
| 300 | 0.816 | 0.566 | 0.652 | 0.731 | 0.803 | 0.819 |
| 600 | 0.644 | 0.547 | 0.587 | 0.618 | 0.640 | 0.646 |

#### Convergence

At 300 K, as means over directions in W/(m K):

| Run | Wave vectors | Range of the constants (Å) | As particles | Between branches | Total |
| --- | --- | --- | --- | --- | --- |
| Main | 224 | 5.90 | 0.528 | 0.288 | 0.816 |
| Coarser mesh | 90 | 5.90 | 0.456 | 0.281 | 0.737 |
| Coarser mesh and shorter range | 90 | 4.84 | 0.444 | 0.282 | 0.726 |

The bar below also uses the test against r²SCAN+rVV10 that was made for the thermal expansion, in which the potential's harmonic forces were 0.98 times DFT's, and its anharmonic ones 0.99 times.

The runs' differences give an error bar on the mean at 300 K. Where the finer mesh gives more, what a mesh misses is taken to go as its spacing. The particle part goes as the harmonic constants to the power 3.5, over the square of the cubic ones, and the coherence roughly as the root of the harmonic ones. Scaling each set to match DFT's forces gives the last two rows.

| Source | Arithmetic | Change (W/(m K)) |
| --- | --- | --- |
| Mesh, carried on to an endless one | (0.816 − 0.737)/(∛(224/90) − 1) | 0.222 |
| Range of the constants | 0.726 − 0.737 | −0.011 |
| The potential against DFT, in the particle part | 0.528 × (0.99²/0.98^3.5 − 1) | 0.027 |
| The potential against DFT, in the coherence | 0.288 × (1/√0.98 − 1) | 0.003 |

The root of the sum of their squares is 0.224 W/(m K).

A finite mesh misses the longest sound waves, and relaxation times treat collisions that keep the crystal momentum as if they resisted the flow. Both tend to make the value too low, and leaving out four-phonon scattering and defects makes it too high.

### The polymorph's values

At 300 K the mean is 0.82 ± 0.22 W/(m K). That bar is the mean's alone, and covers the mesh and the range of the third-order constants, and the potential's difference from DFT. It doesn't cover the harmonic supercell's size, four-phonon scattering, the shift of frequencies with temperature or defects, which may matter more.

At 300 K F1 conducts 0.945, 0.674 and 0.803 W/(m K) along its conventional axes a, b and c. Half of its particle part comes from mean free paths under 8.9 nm, and grains of 30 nm would bring the mean down to 0.652 W/(m K).

With the force constants interpolated between the supercell's own wave vectors, F1 has imaginary modes down to 0.51i THz, which are left out of any sum that meets them. At q = (−2/15, 2/15, 1/15) in the conventional cell's reciprocal axes, interpolation gives 0.51i THz, and a supercell that holds that wave vector gives 0.53 THz. So that mode is an artefact of the interpolation. False softness tends to overstate the atoms' thermal motion, and makes other values that hang on the lowest modes less sure. In F1 50% of the rms force at 600 K isn't harmonic, so its values at that temperature and above are rough. For K in F1 41% of the rms force isn't harmonic at 300 K, so that element's motion is rough from there. No separate long-range electric term is added to the phonons, so the splitting of longitudinal from transverse optical modes is missing at Γ and rough near it. The values are for a perfect crystal, and assume that the phase survives at each temperature.



Further known sources of error: the mesh of k-points or wave vectors.

## Local structure and the atoms' vibrations of polymorph F1

The phonons here are calculated in the learned interatomic potential that was used for the structure search.

Total scattering and X-ray absorption fine structure see distances between atoms, blurred by vibration. Neighbours tend to move together, so the blur is less than their separate motions would give. For two atoms joined by the unit vector d, the mean square relative displacement is σ² = d·U₁·d + d·U₂·d − 2⟨(d·u₁)(d·u₂)⟩, where U is an atom's own mean square displacement and the last term is summed over all the phonons with their phases.

Polymorph F1's values are those of ordering F1-1 (P-1, 24 atoms) alone. It stands for 100% of the weight at 300 K, which is its own and that of any other orderings that weren't calculated and are assigned to it. It is periodic, so disorder among the sites isn't included.

### Polymorph F1

The phonons are the learned potential's, from a supercell of 312 atoms and a mesh of 12×10×6 wave vectors. Distances are those of its static structure, with no thermal expansion.

#### Near contacts

Each row is a set of contacts that symmetry makes equal, in the first shell of its two elements. Two elements are listed if their shortest distance is within 1.25 times the larger of their nearest-neighbour distances. A shell ends at the widest gap in their distances that begins within 1.35 times the shortest. σ² is in Å². The last column is the share of the two atoms' separate motion at 300 K that their moving together removes.

| Pair | Length (Å) | In the primitive cell | σ² at 20 K | σ² at 100 K | σ² at 200 K | σ² at 300 K | σ² at 450 K | σ² at 600 K | Correlation |
| --- | --- | --- | --- | --- | --- | --- | --- | --- | --- |
| K–O | 2.595 | 2 | 0.0047 | 0.0059 | 0.0089 | 0.0123 | 0.0176 | 0.0231 | 58% |
| K–O | 2.623 | 2 | 0.0055 | 0.0066 | 0.0098 | 0.0135 | 0.0193 | 0.0253 | 64% |
| K–O | 2.659 | 2 | 0.0057 | 0.0068 | 0.0099 | 0.0136 | 0.0194 | 0.0254 | 62% |
| K–O | 2.680 | 2 | 0.0066 | 0.0078 | 0.0114 | 0.0158 | 0.0228 | 0.0299 | 72% |
| K–O | 2.686 | 2 | 0.0054 | 0.0074 | 0.0118 | 0.0166 | 0.0241 | 0.0317 | 48% |
| K–O | 2.689 | 2 | 0.0068 | 0.0080 | 0.0119 | 0.0164 | 0.0237 | 0.0312 | 70% |
| K–O | 2.741 | 2 | 0.0065 | 0.0095 | 0.0156 | 0.0223 | 0.0326 | 0.0431 | 54% |
| K–O | 2.758 | 2 | 0.0066 | 0.0094 | 0.0154 | 0.0219 | 0.0320 | 0.0422 | 59% |
| K–O | 2.783 | 2 | 0.0082 | 0.0120 | 0.0199 | 0.0286 | 0.0420 | 0.0555 | 49% |
| K–O | 2.815 | 2 | 0.0080 | 0.0107 | 0.0172 | 0.0245 | 0.0358 | 0.0472 | 50% |
| K–O | 2.819 | 2 | 0.0082 | 0.0109 | 0.0175 | 0.0249 | 0.0364 | 0.0480 | 50% |
| K–O | 2.823 | 2 | 0.0090 | 0.0120 | 0.0194 | 0.0277 | 0.0406 | 0.0537 | 66% |
| K–O | 2.850 | 2 | 0.0087 | 0.0121 | 0.0198 | 0.0283 | 0.0414 | 0.0548 | 39% |
| K–O | 2.858 | 2 | 0.0088 | 0.0123 | 0.0201 | 0.0288 | 0.0422 | 0.0558 | 35% |
| K–O | 2.862 | 2 | 0.0086 | 0.0119 | 0.0194 | 0.0278 | 0.0407 | 0.0538 | 39% |
| K–O | 2.882 | 2 | 0.0088 | 0.0122 | 0.0200 | 0.0286 | 0.0420 | 0.0555 | 36% |
| K–O | 2.924 | 2 | 0.0095 | 0.0139 | 0.0232 | 0.0335 | 0.0492 | 0.0652 | 30% |
| K–O | 2.967 | 2 | 0.0107 | 0.0164 | 0.0282 | 0.0409 | 0.0603 | 0.0800 | 33% |
| K–O | 3.003 | 2 | 0.0101 | 0.0161 | 0.0277 | 0.0402 | 0.0593 | 0.0786 | 19% |
| K–O | 3.192 | 2 | 0.0114 | 0.0203 | 0.0362 | 0.0529 | 0.0784 | 0.1040 | 16% |
| K–O | 3.218 | 2 | 0.0149 | 0.0313 | 0.0580 | 0.0856 | 0.1274 | 0.1694 | −9% |
| K–O | 3.347 | 2 | 0.0094 | 0.0165 | 0.0290 | 0.0421 | 0.0622 | 0.0825 | 19% |
| Se–O | 1.675 | 2 | 0.0016 | 0.0016 | 0.0016 | 0.0016 | 0.0018 | 0.0021 | 95% |
| Se–O | 1.677 | 2 | 0.0016 | 0.0016 | 0.0016 | 0.0016 | 0.0018 | 0.0021 | 94% |
| Se–O | 1.685 | 2 | 0.0016 | 0.0016 | 0.0016 | 0.0017 | 0.0019 | 0.0022 | 95% |
| Se–O | 1.687 | 2 | 0.0016 | 0.0016 | 0.0016 | 0.0017 | 0.0019 | 0.0023 | 94% |
| Se–O | 1.704 | 2 | 0.0017 | 0.0017 | 0.0017 | 0.0018 | 0.0021 | 0.0024 | 95% |
| Se–O | 1.714 | 2 | 0.0017 | 0.0017 | 0.0018 | 0.0019 | 0.0022 | 0.0025 | 95% |
| Ag–O | 2.165 | 2 | 0.0030 | 0.0033 | 0.0041 | 0.0052 | 0.0071 | 0.0091 | 84% |
| Ag–O | 2.201 | 2 | 0.0034 | 0.0040 | 0.0053 | 0.0070 | 0.0098 | 0.0127 | 78% |
| Ag–O | 2.480 | 2 | 0.0061 | 0.0090 | 0.0149 | 0.0213 | 0.0312 | 0.0412 | 60% |
| Ag–O | 2.772 | 2 | 0.0100 | 0.0208 | 0.0380 | 0.0559 | 0.0831 | 0.1104 | 20% |

Where a shell is narrow, a measurement sees its thermal σ² and the static variance of its lengths added together. By kind, and split at any gap of over 0.2 Å, these are:

| Pair | Contacts in the primitive cell | Mean length (Å) | Static variance (Å²) | Thermal σ² at 20 K (Å²) | At 300 K | Range of lengths (Å) | Range of σ² at 300 K |
| --- | --- | --- | --- | --- | --- | --- | --- |
| K–O | 44 | 2.853 | 0.0366 | 0.0083 | 0.0294 | 2.595 to 3.347 | 0.0123 to 0.0856 |
| Se–O | 12 | 1.690 | 0.0002 | 0.0016 | 0.0017 | 1.675 to 1.714 | 0.0016 to 0.0019 |
| Ag–O from 2.17 Å | 4 | 2.183 | 0.0003 | 0.0032 | 0.0061 | 2.165 to 2.201 | 0.0052 to 0.0070 |
| Ag–O from 2.48 Å | 2 | 2.480 | 0.0000 | 0.0061 | 0.0213 | 2.480 to 2.480 | 0.0213 to 0.0213 |
| Ag–O from 2.77 Å | 2 | 2.772 | 0.0000 | 0.0100 | 0.0559 | 2.772 to 2.772 | 0.0559 to 0.0559 |

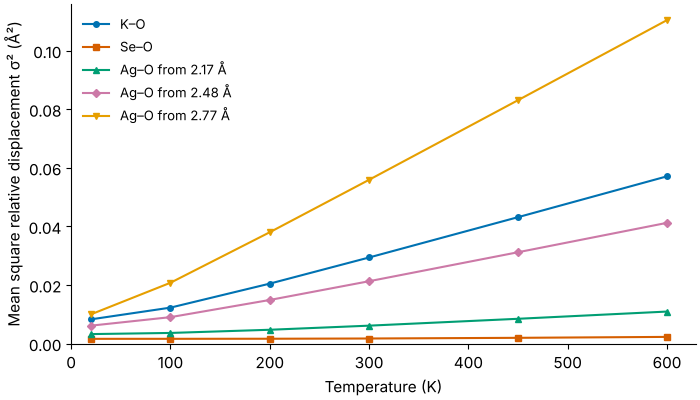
The mean σ² of each kind of near contact in F1. A stiff bond has a small value that rises slowly.

#### Pair distribution

Every pair within 13.5 Å adds a Gaussian of variance σ² at its distance. With ρᵢⱼ(r) the pairs of two elements per Å and per atom, each counted from both of its atoms, ρ the atoms per Å³ and w an element's weight, G(r) = Σ wᵢ·wⱼ·ρᵢⱼ(r)/(⟨w⟩²·r) − 4πr·ρ. Here ρ = 1/17.840. For X-rays w is taken as the atomic number, and for neutrons it is the natural element's scattering length in pymatgen's table. At 300 K, in 1/Å²:

| r (Å) | X-rays | neutrons |
| --- | --- | --- |
| 1.20 | −0.85 | −0.85 |
| 1.30 | −0.92 | −0.92 |
| 1.40 | −0.99 | −0.99 |
| 1.50 | −1.06 | −1.06 |
| 1.60 | −0.59 | −0.16 |
| 1.70 | 2.99 | 6.32 |
| 1.80 | −1.07 | −0.91 |
| 1.90 | −1.34 | −1.34 |
| 2.00 | −1.34 | −1.35 |
| 2.10 | −0.94 | −0.96 |
| 2.20 | −0.69 | −0.71 |
| 2.30 | −1.21 | −1.22 |
| 2.40 | −1.33 | −1.27 |
| 2.50 | −1.00 | −0.41 |
| 2.60 | −0.38 | 1.71 |
| 2.70 | −0.39 | 1.21 |
| 2.80 | −0.77 | −0.14 |
| 2.90 | −1.09 | −0.61 |
| 3.00 | −1.37 | −0.98 |
| 3.10 | −1.34 | −1.22 |
| 3.20 | −0.53 | −1.09 |
| 3.30 | 1.02 | −0.53 |
| 3.40 | 2.50 | 0.18 |
| 3.50 | 3.24 | 0.64 |
| 3.60 | 2.97 | 0.63 |
| 3.70 | 2.05 | 0.35 |
| 3.80 | 1.16 | 0.15 |
| 3.90 | 0.65 | 0.16 |
| 4.00 | 0.44 | 0.21 |
| 4.10 | 0.28 | 0.18 |
| 4.20 | 0.26 | 0.23 |
| 4.30 | 0.33 | 0.33 |
| 4.40 | 0.09 | 0.22 |
| 4.50 | −0.36 | 0.01 |
| 4.60 | −0.68 | −0.03 |
| 4.70 | −0.91 | 0.01 |
| 4.80 | −1.12 | 0.05 |
| 4.90 | −1.30 | 0.08 |
| 5.00 | −1.43 | 0.08 |
| 5.10 | −1.48 | 0.09 |
| 5.20 | −1.43 | 0.05 |
| 5.30 | −1.26 | −0.07 |
| 5.40 | −0.86 | −0.09 |
| 5.50 | −0.27 | 0.07 |
| 5.60 | 0.20 | 0.26 |
| 5.70 | 0.42 | 0.34 |
| 5.80 | 0.41 | 0.32 |
| 5.90 | 0.16 | 0.25 |
| 6.00 | −0.16 | 0.18 |
| 6.10 | −0.28 | 0.13 |
| 6.20 | −0.19 | 0.05 |
| 6.30 | 0.07 | −0.07 |
| 6.40 | 0.45 | −0.16 |
| 6.50 | 0.92 | −0.23 |
| 6.60 | 1.34 | −0.29 |
| 6.70 | 1.66 | −0.27 |
| 6.80 | 2.03 | −0.02 |
| 6.90 | 2.47 | 0.40 |
| 7.00 | 2.63 | 0.70 |
| 7.10 | 2.18 | 0.70 |
| 7.20 | 1.23 | 0.49 |
| 7.30 | 0.16 | 0.23 |
| 7.40 | −0.81 | −0.07 |
| 7.50 | −1.57 | −0.44 |
| 7.60 | −2.07 | −0.78 |
| 7.70 | −2.29 | −0.99 |
| 7.80 | −2.34 | −1.07 |
| 7.90 | −2.35 | −1.08 |
| 8.00 | −2.34 | −1.05 |

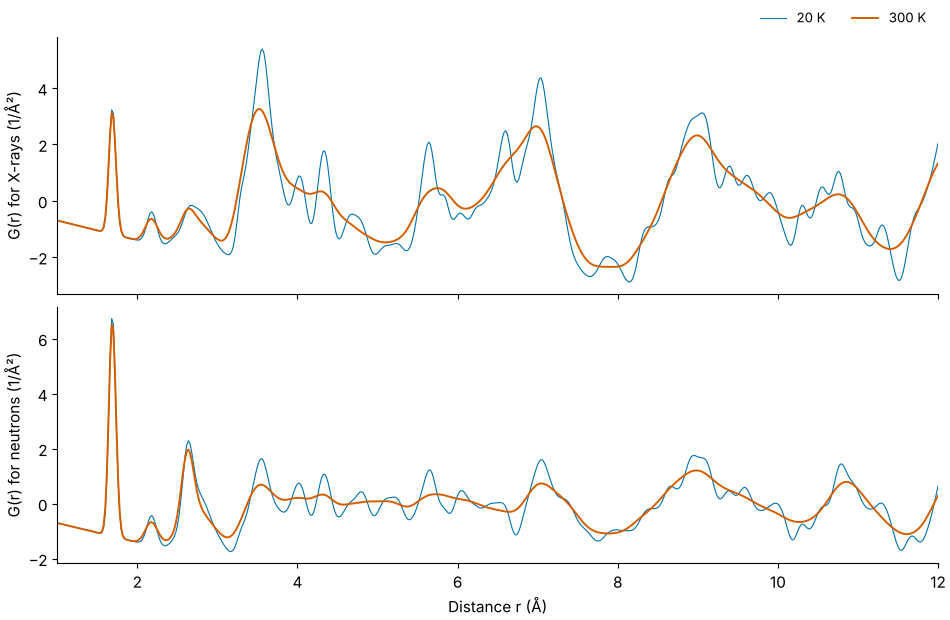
The reduced pair distribution function of F1 at 20 and 300 K, weighted for X-rays and for neutrons. The peaks' widths come from harmonic vibration alone, with no instrument's blur.

#### Kinetic energies and isotopes

An atom's kinetic energy K is half of its share of every mode's energy, and its mean force constant is its mass times its mean square angular frequency. K exceeds the classical 3kT/2 by an amount that, when hot, goes as the force constant over the mass, so among one element's sites the stiffest draws the heavy isotopes most. Modes too soft to count elsewhere are given their classical energy here. For a nominal isotope one unit heavier than the element's mean mass m, whether or not it has one, ln β = (K/kT − 3/2)/(m + 1), to first order in the mass. For the first site below at 300 K that is (53.073/25.852 − 1.5)/(16.00 + 1) = 32.53×10⁻³. Between two phases at equilibrium the difference of their 1000 ln β is the vibrational part of the fractionation, per thousand. In the heaviest elements the nucleus's size matters more.

| Element | Atoms | Nearest neighbour (Å) | K at 20 K (meV) | K at 300 K | K at 600 K | Force constant (N/m) | 1000 ln β at 300 K | At 600 K |
| --- | --- | --- | --- | --- | --- | --- | --- | --- |
| O | 2 | 1.687 | 36.018 | 53.073 | 85.598 | 214 | 32.53 | 9.15 |
| O | 2 | 1.704 | 38.172 | 53.796 | 85.922 | 222 | 34.17 | 9.52 |
| O | 2 | 1.685 | 37.026 | 53.601 | 85.894 | 222 | 33.73 | 9.49 |
| O | 2 | 1.714 | 39.569 | 54.160 | 86.046 | 224 | 35.00 | 9.66 |
| O | 2 | 1.677 | 36.700 | 53.807 | 86.074 | 227 | 34.20 | 9.69 |
| O | 2 | 1.675 | 37.037 | 53.945 | 86.141 | 229 | 34.51 | 9.77 |
| K | 2 | 2.659 | 12.373 | 40.237 | 78.292 | 46 | 1.41 | 0.36 |
| K | 2 | 2.595 | 13.133 | 40.400 | 78.375 | 51 | 1.56 | 0.39 |
| K | 2 | 2.623 | 12.030 | 40.141 | 78.244 | 43 | 1.31 | 0.33 |
| Se | 2 | 1.675 | 23.448 | 47.053 | 82.188 | 607 | 4.00 | 1.12 |
| Se | 2 | 1.677 | 23.554 | 47.121 | 82.233 | 613 | 4.04 | 1.13 |
| Ag | 2 | 2.165 | 8.108 | 39.735 | 78.047 | 85 | 0.34 | 0.09 |

### Limits

As a test, six supercells were drawn from the harmonic phonons' own distribution of displacements, with zero-point motion. This is the rms force that the harmonic constants miss in them, as a share of the whole, at the first of 100, 300 and 600 K where it passes 40%. A large share need not shift an element's mean frequency much.

| T (K) | All atoms of F1 | O | K | Se | Ag |
| --- | --- | --- | --- | --- | --- |
| 300 | 36% | 38% | 41% | 32% | 39% |
| 600 | 50% | 54% | 54% | 42% | 60% |

The motion is harmonic, so the peaks are symmetric. These values have no error bar of their own. With the force constants interpolated between the supercell's own wave vectors, F1 has imaginary modes down to 0.51i THz, which are left out of any sum that meets them. At q = (−2/15, 2/15, 1/15) in the conventional cell's reciprocal axes, interpolation gives 0.51i THz, and a supercell that holds that wave vector gives 0.53 THz. So that mode is an artefact of the interpolation. False softness tends to overstate the atoms' thermal motion, and makes other values that hang on the lowest modes less sure. In F1 50% of the rms force at 600 K isn't harmonic, so its values at that temperature and above are rough. For K in F1 41% of the rms force isn't harmonic at 300 K, so that element's motion is rough from there. No separate long-range electric term is added to the phonons, so the splitting of longitudinal from transverse optical modes is missing at Γ and rough near it.

## Optical properties of K3AgSe2O6 in polymorph F1

Values are for ordering F1-1 (P-1) alone. It stands for 100% of this polymorph's weight at 300 K, which includes any orderings that have no DFT of their own.

#### Set-up

The cell has 24 atoms, and these vectors in Å, which fix the axes x, y and z and all fractional coordinates: a₁ = (5.6137, 0.0227, -0.0024); a₂ = (-0.1668, 6.9698, 0.0058); a₃ = (-0.2011, -0.3771, 10.7850). The ground state is that of r²SCAN+rVV10 in VASP, at 600 eV on a 4×4×2 mesh, with 188 valence electrons.

```
       N       E                     dE             d eps       ncg     rms          rms(c)
DAV:   1    -0.245303991592E+03   -0.24530E+03   -0.39580E+00  6375   0.145E+01    0.184E+00
DAV:   2    -0.245304767089E+03   -0.77550E-03   -0.36779E-01  8070   0.409E+00    0.154E+00
DAV:   3    -0.245303241275E+03    0.15258E-02   -0.27419E-02  7830   0.103E+00    0.111E+00
DAV:   4    -0.245301220911E+03    0.20204E-02   -0.94404E-03  8340   0.722E-01    0.213E-01
DAV:   5    -0.245301281900E+03   -0.60989E-04   -0.24687E-03  8190   0.301E-01    0.232E-01
DAV:   6    -0.245301304410E+03   -0.22510E-04   -0.34665E-04  7950   0.145E-01    0.121E-01
DAV:   7    -0.245301300554E+03    0.38563E-05   -0.96747E-05  7680   0.977E-02    0.380E-02
DAV:   8    -0.245301308095E+03   -0.75408E-05   -0.19307E-05  4710   0.447E-02    0.105E-02
DAV:   9    -0.245301308585E+03   -0.49014E-06   -0.72200E-06  3810   0.243E-02
   1 F= -.24530131E+03 E0= -.24530131E+03  d E =-.900978E-11
```

Its density was then held while many empty bands were found on other meshes. ε₂ is the sum of the squared dipoles of all the vertical transitions at each energy, integrated by tetrahedra, and ε₁ follows from it by the Kramers–Kronig relation. This treats electrons and holes as independent, so it has no excitons, no local fields and no transitions that need a phonon. These are the optical run's main settings.

```
ENCUT = 600
NBANDS = 224
ISMEAR = -5
SIGMA = 0.03
METAGGA = R2SCAN
LUSE_VDW = True
BPARAM = 11.95
CPARAM = 0.0093
ICHARG = 11
LOPTICS = True
OMEGAMAX = 120
NEDOS = 12001
CSHIFT = 1e-06
```

#### Convergence

On the 4×3×2 mesh VASP's real part begins with the static tensor:

```
  frequency dependent      REAL DIELECTRIC FUNCTION (independent particle, no local field effects) density-density
     E(ev)        X           Y           Z          XY          YZ          ZX
    0.000000    3.253997    2.889408    3.302344    0.120704    0.046462    0.005641
```

On the 5×4×3 mesh VASP's real part begins with the static tensor:

```
  frequency dependent      REAL DIELECTRIC FUNCTION (independent particle, no local field effects) density-density
     E(ev)        X           Y           Z          XY          YZ          ZX
    0.000000    3.265519    2.902323    3.315614    0.120241    0.046003    0.006068
```

| Mesh | Distinct points | Bands | Complete to (eV) | Least direct gap (eV) | ε₁(0) along x | Along y | Along z | Mean |
| --- | --- | --- | --- | --- | --- | --- | --- | --- |
| 4×3×2 | 14 | 228 | 24.24 | 3.823 | 3.254 | 2.889 | 3.302 | 3.149 |
| 5×4×3 | 31 | 240 | 25.58 | 3.806 | 3.265 | 2.902 | 3.316 | 3.161 |

A run is complete up to its top band's lowest level, measured from the valence top. VASP rounds the number of bands up to suit its processors, so two meshes can have unlike numbers. The finer mesh is the one used from here on. As a check, the static limit was also summed directly from the dipoles at the mesh's points, as ε = 1 + (8π e²/V) Σ w r²/ΔE, where r² is the squared dipole as a mean over x, y and z, with e² = 14.400 eV Å, V = 422.02 Å³ and w each point's weight with its spins. That gives 3.162, against 3.161 from VASP. Up to 22 eV, where both runs are complete, this sum is 2.975 on the coarser mesh and 2.975 on the finer. The table shows how this sum and the oscillator strengths build up with the transitions' energy.

| Up to (eV) | ε₁(0) so far | Electrons' worth of strength |
| --- | --- | --- |
| 4 | 1.005 | 0.02 |
| 5 | 1.107 | 0.71 |
| 6 | 1.372 | 3.18 |
| 7 | 1.646 | 6.72 |
| 8 | 1.862 | 10.43 |
| 9 | 2.027 | 14.06 |
| 10 | 2.210 | 19.13 |
| 11 | 2.342 | 23.58 |
| 12 | 2.477 | 29.02 |
| 14 | 2.623 | 36.43 |
| 16 | 2.715 | 42.74 |
| 18 | 2.800 | 50.25 |
| 20 | 2.875 | 58.55 |
| 22 | 2.975 | 72.09 |
| 24 | 3.072 | 87.76 |
| 26 | 3.120 | 96.87 |
| 28 | 3.143 | 101.81 |
| 30 | 3.151 | 103.95 |
| all | 3.162 | 108.76 |

A complete set of bands would give about the cell's 188 electrons, so 79 are missing, all in transitions above 25.58 eV. One electron's strength at the energy ΔE adds (4π e² ħ²/mV)/ΔE² = 3.27 eV²/ΔE² to the static permittivity. So the permittivity here is too low, by at most 79 × 3.27/25.58² = 0.40, and by less as far as those transitions lie higher.

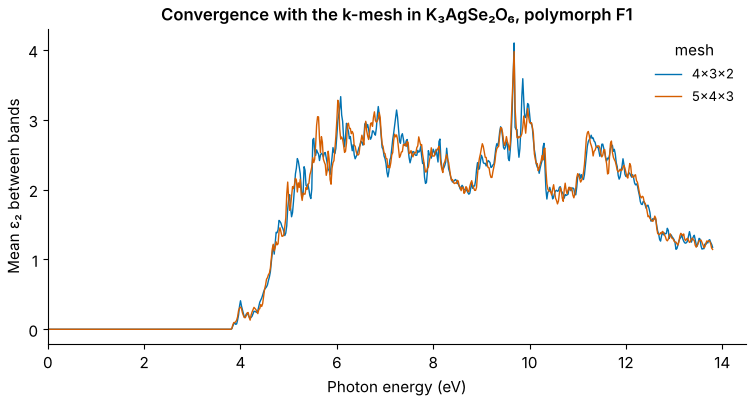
The mean ε₂ of transitions between bands on each k-mesh, as calculated, with no shift and no further smoothing.

#### The gap

The band edges were sought on the finer mesh and in a further run at the held density, at Γ and at the band edges' own points. These are VASP's levels in eV round the gap, where the edges and the least direct gap lie.

```
 k-point     2 :       0.0000    0.0000    0.0000
  band No.  band energies     occupation
     93       2.3190      2.00000
     94       2.3613      2.00000
     95       6.3005      0.00000
     96       6.4075      0.00000
 k-point     3 :       0.5000    0.0000    0.0000
  band No.  band energies     occupation
     93       1.9961      2.00000
     94       2.0767      2.00000
     95       5.9331      0.00000
     96       5.9976      0.00000
 k-point     1 :       0.2000    0.0000    0.3333
  band No.  band energies     occupation
     93       2.1701      2.00000
     94       2.2933      2.00000
     95       6.0989      0.00000
     96       6.3419      0.00000
```

So r²SCAN+rVV10 has the valence top at Γ and the conduction bottom at (0.5, 0, 0), and its gap is 5.9331 − 2.3613 = 3.572 eV. The least direct gap is 3.806 eV, at (0.2, 0, 0.333).

A semilocal functional tends to make gaps too narrow, so the levels were calculated again in the hybrid HSE06. A gap needs fewer k-points than a spectrum does. It was run at 500 eV on a 3×2×2 mesh, with the band edges' own points added at no weight where the mesh lacks them. r²SCAN was run first with the same settings and no rVV10, to give the starting orbitals and a gap to compare with.

```
 k-point     1 :       0.0000    0.0000    0.0000
  band No.  band energies     occupation
     93       2.3395      2.00000
     94       2.3805      2.00000
     95       6.3560      0.00000
     96       6.4650      0.00000
 k-point     9 :       0.5000    0.0000    0.0000
  band No.  band energies     occupation
     93       2.0187      2.00000
     94       2.0986      2.00000
     95       5.9919      0.00000
     96       6.0542      0.00000
 k-point     2 :       0.3333    0.0000    0.0000
  band No.  band energies     occupation
     93       2.0903      2.00000
     94       2.1678      2.00000
     95       6.0402      0.00000
     96       6.1952      0.00000
```

Its gap is 5.9919 − 2.3805 = 3.611 eV, and its least direct gap among these few points 3.872 eV. The hybrid then took these settings and cycles.

```
ENCUT = 500
NBANDS = 108
GGA = PE
LHFCALC = True
HFSCREEN = 0.20787
PRECFOCK = Fast
```

```
       N       E                     dE             d eps       ncg     rms          rms(c)
DAV:   1    -0.151452194467E+03   -0.15145E+03   -0.22171E+00  2838   0.993E+00    0.200E+00
DAV:   2    -0.151492368700E+03   -0.40174E-01   -0.27658E-01  3300   0.379E+00    0.184E+00
DAV:   3    -0.151488285987E+03    0.40827E-02   -0.26267E-02  3198   0.117E+00    0.138E+00
DAV:   4    -0.151485676964E+03    0.26090E-02   -0.47987E-03  2412   0.575E-01    0.105E+00
DAV:   5    -0.151484516944E+03    0.11600E-02   -0.11899E-03  1530   0.297E-01    0.789E-01
DAV:   6    -0.151483979833E+03    0.53711E-03   -0.11497E-03  1440   0.241E-01    0.591E-01
DAV:   7    -0.151483748659E+03    0.23117E-03   -0.68424E-04  1290   0.216E-01
   1 F= -.15148375E+03 E0= -.15148375E+03  d E =-.565648E-23
```

These are its levels at every point that was run.

```
 k-point     1 :       0.0000    0.0000    0.0000
  band No.  band energies     occupation
     93       1.5637      2.00000
     94       1.6196      2.00000
     95       6.7334      0.00000
     96       6.8556      0.00000
 k-point     2 :       0.3333    0.0000    0.0000
  band No.  band energies     occupation
     93       1.3039      2.00000
     94       1.3888      2.00000
     95       6.4074      0.00000
     96       6.5723      0.00000
 k-point     3 :       0.0000    0.5000    0.0000
  band No.  band energies     occupation
     93       1.5558      2.00000
     94       1.5891      2.00000
     95       6.8574      0.00000
     96       6.9410      0.00000
 k-point     4 :       0.3333    0.5000    0.0000
  band No.  band energies     occupation
     93       1.2922      2.00000
     94       1.3826      2.00000
     95       6.5074      0.00000
     96       6.6651      0.00000
 k-point     5 :       0.0000    0.0000    0.5000
  band No.  band energies     occupation
     93       1.5825      2.00000
     94       1.6129      2.00000
     95       6.8058      0.00000
     96       6.8416      0.00000
 k-point     6 :       0.3333    0.0000    0.5000
  band No.  band energies     occupation
     93       1.2624      2.00000
     94       1.4485      2.00000
     95       6.4868      0.00000
     96       6.5787      0.00000
 k-point     7 :       0.0000    0.5000    0.5000
  band No.  band energies     occupation
     93       1.5376      2.00000
     94       1.6007      2.00000
     95       6.7427      0.00000
     96       6.9920      0.00000
 k-point     8 :       0.3333    0.5000    0.5000
  band No.  band energies     occupation
     93       1.2824      2.00000
     94       1.4226      2.00000
     95       6.5696      0.00000
     96       6.6471      0.00000
 k-point     9 :       0.5000    0.0000    0.0000
  band No.  band energies     occupation
     93       1.2251      2.00000
     94       1.3149      2.00000
     95       6.3635      0.00000
     96       6.4181      0.00000
```

The valence top lies at Γ and the conduction bottom at (0.5, 0, 0), so the gap is 6.3635 − 1.6196 = 4.744 eV. Among these points the least direct gap is 5.019 eV, at (0.333, 0, 0). At the same settings the hybrid thus changes the gap by +1.132 eV. Those settings, with no rVV10, a lower cutoff and fewer points, take the gap from r²SCAN+rVV10's 3.572 to 3.611 eV, which no error bar here covers. Against the gap of the spectrum's own bands, HSE06's lies 4.7439 − 3.5718 = 1.1721 eV higher. Moving all their empty levels up by that puts their least direct gap at 3.806 + 1.172 = 4.98 eV.

For an error bar both were run again on a 2×2×1 mesh. First r²SCAN, then HSE06:

```
 k-point     1 :       0.0000    0.0000    0.0000
  band No.  band energies     occupation
     93       2.3401      2.00000
     94       2.3813      2.00000
     95       6.3565      0.00000
     96       6.4655      0.00000
 k-point     2 :       0.5000    0.0000    0.0000
  band No.  band energies     occupation
     93       2.0186      2.00000
     94       2.0987      2.00000
     95       5.9925      0.00000
     96       6.0551      0.00000
```

```
 k-point     1 :       0.0000    0.0000    0.0000
  band No.  band energies     occupation
     93       1.5618      2.00000
     94       1.6180      2.00000
     95       6.7359      0.00000
     96       6.8599      0.00000
 k-point     2 :       0.5000    0.0000    0.0000
  band No.  band energies     occupation
     93       1.2251      2.00000
     94       1.3141      2.00000
     95       6.3662      0.00000
     96       6.4199      0.00000
```

Here the gaps are 5.9925 − 2.3813 = 3.611 eV and 6.3662 − 1.6180 = 4.748 eV, so the hybrid's change is +1.137 eV. HSE06's gaps on the two meshes differ by |4.7439 − 4.7482| = 0.0043 eV.

Heavy atoms' orbitals make up part of the band edges, so r²SCAN was also run with spinors and spin–orbit coupling, self-consistently on a 2×2×1 mesh with the band edges' own points added. Without the coupling it gave edges that are already printed above. These are the edges with it, where each level holds one electron.

```
 k-point     1 :       0.0000    0.0000    0.0000
  band No.  band energies     occupation
    185       2.3585      1.00000
    186       2.3585      1.00000
    187       2.3979      1.00000
    188       2.3979      1.00000
    189       6.3539      0.00000
    190       6.3539      0.00000
    191       6.4555      0.00000
    192       6.4555      0.00000
 k-point     2 :       0.5000    0.0000    0.0000
  band No.  band energies     occupation
    185       2.0465      1.00000
    186       2.0465      1.00000
    187       2.1225      1.00000
    188       2.1225      1.00000
    189       5.9910      0.00000
    190       5.9910      0.00000
    191       6.0536      0.00000
    192       6.0536      0.00000
```

The gap goes from 5.9925 − 2.3813 = 3.611 eV to 5.9910 − 2.3979 = 3.593 eV, a change of -0.018 eV. Added to HSE06's gap, that gives 4.73 eV. The spectrum below leaves the coupling out.

#### Which transitions are allowed

A transition's oscillator strength along an axis is f = ΔE |r|² / (ħ²/2m), with r the dipole between its two states, read from VASP's file WAVEDER. It is added up over degenerate levels, for one spin. ħ²/2m is 3.810 eV Å². Here and below, physical constants are CODATA's. V1 is the highest filled band and C1 the lowest empty one. Here a transition counts as allowed if f reaches 0.05 along some axis, as forbidden if it stays under 0.001, and as weak in between. These are the lowest at the points of the further run, among those from at most the 11 highest filled bands to at most the 7 lowest empty ones, with r²SCAN+rVV10's own energies.

At (0.2, 0, 0.333):

| ΔE (eV) | From | To | r² along x, y, z (Å²) | f along x | f along y | f along z | Kind |
| --- | --- | --- | --- | --- | --- | --- | --- |
| 3.806 | V1 (Ag d 51% and O p 43%) | C1 (O p 41% and Se p 20%) | 0.0047, 0.0000, 0.0090 | 0.0047 | 0.0000 | 0.0090 | weak |
| 3.929 | V2 (Ag d 54% and O p 38%) | C1 (O p 41% and Se p 20%) | 0.0082, 0.0007, 0.0033 | 0.0084 | 0.0007 | 0.0034 | weak |
| 4.049 | V1 (Ag d 51% and O p 43%) | C2 (O p 33%, Se p 18% and Ag s 12%) | 0.0003, 0.0000, 0.0011 | 0.0003 | 0.0000 | 0.0012 | weak |
| 4.172 | V2 (Ag d 54% and O p 38%) | C2 (O p 33%, Se p 18% and Ag s 12%) | 0.0586, 0.0005, 0.0000 | 0.0641 | 0.0006 | 0.0000 | allowed |
| 4.386 | V1 (Ag d 51% and O p 43%) | C3 (O p 47%, Se p 24% and Se d 14%) | 0.0118, 0.0014, 0.0028 | 0.0136 | 0.0017 | 0.0032 | weak |
| 4.510 | V2 (Ag d 54% and O p 38%) | C3 (O p 47%, Se p 24% and Se d 14%) | 0.0098, 0.0001, 0.0016 | 0.0116 | 0.0001 | 0.0019 | weak |
| 4.594 | V3 (O p 60% and Ag d 29%) | C1 (O p 41% and Se p 20%) | 0.0279, 0.0029, 0.0206 | 0.0337 | 0.0034 | 0.0248 | weak |
| 4.635 | V1 (Ag d 51% and O p 43%) | C4 (O p 38%, Se p 26% and Se d 12%) | 0.0019, 0.0055, 0.0018 | 0.0023 | 0.0067 | 0.0022 | weak |
| 4.642 | V4 (O p 62% and Ag d 31%) | C1 (O p 41% and Se p 20%) | 0.0429, 0.0093, 0.0003 | 0.0523 | 0.0113 | 0.0004 | allowed |
| 4.656 | V5 (O p 57% and Ag d 34%) | C1 (O p 41% and Se p 20%) | 0.0358, 0.0005, 0.0111 | 0.0438 | 0.0006 | 0.0136 | weak |
| 4.700 | V1 (Ag d 51% and O p 43%) | C5 (O p 34%, Se p 24% and Se d 12%) | 0.0099, 0.0264, 0.0089 | 0.0122 | 0.0326 | 0.0110 | weak |
| 4.703 | V6 (O p 59% and Ag d 33%) | C1 (O p 41% and Se p 20%) | 0.0388, 0.0024, 0.0100 | 0.0479 | 0.0030 | 0.0124 | weak |

At Γ:

| ΔE (eV) | From | To | r² along x, y, z (Å²) | f along x | f along y | f along z | Kind |
| --- | --- | --- | --- | --- | --- | --- | --- |
| 3.939 | V1 (Ag d 49% and O p 45%) | C1 (O p 37% and Se p 20%) | 0.0000, 0.0000, 0.0000 | 0.0000 | 0.0000 | 0.0000 | forbidden |
| 3.982 | V2 (Ag d 54% and O p 39%) | C1 (O p 37% and Se p 20%) | 0.0300, 0.0010, 0.0049 | 0.0314 | 0.0010 | 0.0051 | weak |
| 4.046 | V1 (Ag d 49% and O p 45%) | C2 (Se p 20%, O p 18%, Ag s 18%, K s 17% and O s 12%) | 0.0652, 0.0010, 0.0020 | 0.0693 | 0.0011 | 0.0021 | allowed |
| 4.088 | V2 (Ag d 54% and O p 39%) | C2 (Se p 20%, O p 18%, Ag s 18%, K s 17% and O s 12%) | 0.0000, 0.0000, 0.0000 | 0.0000 | 0.0000 | 0.0000 | forbidden |
| 4.202 | V1 (Ag d 49% and O p 45%) | C3 (O p 41%, Se p 25% and Se d 14%) | 0.0565, 0.0074, 0.0059 | 0.0623 | 0.0082 | 0.0065 | allowed |
| 4.245 | V2 (Ag d 54% and O p 39%) | C3 (O p 41%, Se p 25% and Se d 14%) | 0.0000, 0.0000, 0.0000 | 0.0000 | 0.0000 | 0.0000 | forbidden |
| 4.393 | V1 (Ag d 49% and O p 45%) | C4 (O p 43%, Se p 26% and Se d 15%) | 0.0220, 0.0003, 0.0054 | 0.0253 | 0.0003 | 0.0062 | weak |
| 4.436 | V2 (Ag d 54% and O p 39%) | C4 (O p 43%, Se p 26% and Se d 15%) | 0.0000, 0.0000, 0.0000 | 0.0000 | 0.0000 | 0.0000 | forbidden |
| 4.821 | V3 (O p 65% and Ag d 22%) | C1 (O p 37% and Se p 20%) | 0.0000, 0.0000, 0.0000 | 0.0000 | 0.0000 | 0.0000 | forbidden |
| 4.834 | V4 (O p 54% and Ag d 37%) | C1 (O p 37% and Se p 20%) | 0.0245, 0.0036, 0.0621 | 0.0310 | 0.0046 | 0.0788 | allowed |
| 4.893 | V5 (O p 61% and Ag d 35%) | C1 (O p 37% and Se p 20%) | 0.0000, 0.0000, 0.0000 | 0.0000 | 0.0000 | 0.0000 | forbidden |
| 4.913 | V1 (Ag d 49% and O p 45%) | C5 (O p 38%, Se p 24% and Se d 12%) | 0.0785, 0.0138, 0.0228 | 0.1012 | 0.0177 | 0.0294 | allowed |

At (0.5, 0, 0):

| ΔE (eV) | From | To | r² along x, y, z (Å²) | f along x | f along y | f along z | Kind |
| --- | --- | --- | --- | --- | --- | --- | --- |
| 3.856 | V1 (Ag d 52% and O p 42%) | C1 (O p 42% and Se p 19%) | 0.0000, 0.0000, 0.0000 | 0.0000 | 0.0000 | 0.0000 | forbidden |
| 3.921 | V1 (Ag d 52% and O p 42%) | C2 (O p 44% and Se p 17%) | 0.0263, 0.0088, 0.0536 | 0.0271 | 0.0090 | 0.0552 | allowed |
| 3.937 | V2 (Ag d 55% and O p 38%) | C1 (O p 42% and Se p 19%) | 0.0043, 0.0035, 0.0152 | 0.0044 | 0.0036 | 0.0157 | weak |
| 4.002 | V2 (Ag d 55% and O p 38%) | C2 (O p 44% and Se p 17%) | 0.0000, 0.0000, 0.0000 | 0.0000 | 0.0000 | 0.0000 | forbidden |
| 4.418 | V3 (O p 61% and Ag d 26%) | C1 (O p 42% and Se p 19%) | 0.0794, 0.0008, 0.0176 | 0.0921 | 0.0009 | 0.0204 | allowed |
| 4.443 | V4 (O p 65% and Ag d 20%) | C1 (O p 42% and Se p 19%) | 0.0000, 0.0000, 0.0000 | 0.0000 | 0.0000 | 0.0000 | forbidden |
| 4.477 | V5 (O p 52% and Ag d 37%) | C1 (O p 42% and Se p 19%) | 0.0122, 0.0079, 0.0349 | 0.0143 | 0.0093 | 0.0410 | weak |
| 4.482 | V1 (Ag d 52% and O p 42%) | C3 (O p 39%, Se p 24% and Se d 11%) | 0.0000, 0.0000, 0.0000 | 0.0000 | 0.0000 | 0.0000 | forbidden |
| 4.482 | V3 (O p 61% and Ag d 26%) | C2 (O p 44% and Se p 17%) | 0.0000, 0.0000, 0.0000 | 0.0000 | 0.0000 | 0.0000 | forbidden |
| 4.507 | V4 (O p 65% and Ag d 20%) | C2 (O p 44% and Se p 17%) | 0.0547, 0.0000, 0.0030 | 0.0647 | 0.0000 | 0.0035 | allowed |
| 4.525 | V6 (O p 58% and Ag d 34%) | C1 (O p 42% and Se p 19%) | 0.0000, 0.0000, 0.0000 | 0.0000 | 0.0000 | 0.0000 | forbidden |
| 4.541 | V5 (O p 52% and Ag d 37%) | C2 (O p 44% and Se p 17%) | 0.0000, 0.0000, 0.0000 | 0.0000 | 0.0000 | 0.0000 | forbidden |

The lowest transition, at (0.2, 0, 0.333), goes from Ag d 51% and O p 43% to O p 41% and Se p 20%. It is weak, with f = 0.009 along z. The lowest allowed one at the points listed lies 0.115 eV higher, at (0.5, 0, 0).

#### The spectrum

These are rows of VASP's imaginary part, every 0.1 eV and then every 0.5, on the 5×4×3 mesh, from just under the gap, before any shift.

```
  frequency dependent IMAGINARY DIELECTRIC FUNCTION (independent particle, no local field effects) density-density
     E(ev)      X         Y         Z        XY        YZ        ZX
    3.600000    0.000000    0.000000    0.000000    0.000000    0.000000    0.000000
    3.700000    0.000000    0.000000    0.000000    0.000000    0.000000    0.000000
    3.800000    0.000000    0.000000    0.000000    0.000000    0.000000    0.000000
    3.900000    0.171204    0.028754    0.123453   -0.041347   -0.019175   -0.023877
    4.000000    0.683842    0.098218    0.197326   -0.148230   -0.045732    0.040567
    4.100000    0.388149    0.037770    0.064547   -0.055293   -0.021086    0.049065
    4.200000    0.307965    0.043734    0.031544   -0.044387   -0.007395    0.023787
    4.300000    0.444573    0.188318    0.262706   -0.209605   -0.131717    0.066083
    4.400000    0.518328    0.079565    0.225603   -0.071085   -0.042121    0.186982
    4.500000    1.081308    0.210404    0.414316   -0.083495   -0.034291    0.176107
    4.600000    1.627618    0.254691    0.489681    0.094513   -0.013443    0.166283
    4.700000    2.130305    0.343475    0.884537    0.004644    0.111318    0.310516
    4.800000    2.361357    0.462332    1.304799    0.093923    0.074850    0.061529
    4.900000    2.081882    0.514627    1.440846   -0.022699    0.083485    0.056580
    5.000000    3.164580    0.800961    1.518254    0.192053    0.172385   -0.010914
    5.100000    2.908352    0.816450    2.262729    0.173098    0.001049    0.128918
    5.200000    2.421812    1.271901    2.802117    0.414133   -0.407019   -0.443305
    5.300000    1.995437    1.212742    2.710380    0.460927   -0.121690   -0.330002
    5.400000    2.145217    1.486741    2.694792    0.429025    0.086663   -0.302890
    5.500000    2.678812    1.577786    3.272770    0.455601   -0.009020   -0.556431
    5.600000    2.871502    2.133986    4.228902    0.568173    0.741565   -0.012979
    5.700000    2.399455    1.947207    3.405715    0.243495    0.423422   -0.538834
    5.800000    2.034655    2.071483    2.603591    0.292871    0.129043   -0.440432
    5.900000    2.129101    2.340219    2.557565    0.373952    0.540576   -0.091476
    6.000000    2.365878    3.103083    3.526497    0.755108    1.320866    0.744987
    6.100000    2.931862    2.298533    3.109387    0.976404    0.958351    0.718847
    6.200000    2.433891    2.048511    3.386935    0.929061    0.391869    0.833771
    6.300000    2.761863    2.035206    3.481446    0.529615    0.266944    0.578671
    6.400000    2.381118    1.842293    3.406461    0.188990   -0.152670   -0.254950
    6.500000    2.871483    2.138153    3.062025    0.420789   -0.119819   -0.174551
    6.600000    2.868641    2.613971    3.544246    0.530689   -0.158094   -0.079518
    6.700000    2.978361    2.443274    3.486134    0.630903   -0.015769   -0.161802
    6.800000    3.120832    2.203766    3.600451    0.431864    0.219028    0.176495
    6.900000    3.448497    2.049827    3.638764    0.233430    0.153545    0.452223
    7.000000    2.660761    1.853945    3.107925    0.348720   -0.262302    0.193905
    7.100000    2.494387    1.608232    2.810823    0.370070   -0.122107    0.136468
    7.200000    2.948450    2.156133    3.316356    0.416860   -0.267200   -0.013988
    7.300000    2.341245    1.929538    3.069987   -0.010944   -0.178000   -0.097390
    7.400000    2.876862    1.904286    3.040414   -0.032544    0.131395   -0.043772
    7.500000    2.877615    1.860176    2.806434    0.086015    0.063094   -0.135624
    7.600000    2.797142    1.935803    2.785313   -0.051177   -0.093860    0.075256
    7.700000    2.925036    2.252739    3.256578    0.063510    0.181368    0.156570
    7.800000    2.338066    1.822170    3.198476    0.118108    0.039887   -0.139372
    7.900000    2.197450    1.589786    3.102216    0.494867    0.116133   -0.054763
    8.000000    2.193193    1.807815    3.517617    0.465472   -0.051808    0.029527
    8.100000    2.449516    2.090900    3.191853    0.464243   -0.222083   -0.060384
    8.200000    2.041073    1.800946    2.814295    0.321348   -0.095562   -0.290156
    8.300000    2.036200    1.907118    3.358699    0.331777   -0.137617   -0.329001
    8.400000    1.892672    1.684986    2.928197    0.432220    0.026429   -0.284052
    8.500000    1.933991    1.662106    2.868320    0.478118   -0.044585   -0.296145
    8.600000    1.806255    1.738210    2.575981    0.496029    0.085945   -0.071876
    8.700000    2.038410    1.619084    2.408293    0.416354    0.067675    0.032772
    8.800000    2.093441    1.742349    2.531726    0.457726    0.017819   -0.152957
    8.900000    1.996651    1.580654    2.453213    0.341327    0.260697    0.056599
    9.000000    2.963685    2.032325    2.776588    0.484078    0.470619    0.078498
    9.100000    2.482603    2.225295    2.679398    0.385497    0.678095    0.018423
    9.200000    2.434557    1.844784    2.169704    0.330138    0.453068    0.181534
    9.300000    3.174491    2.018728    2.335340   -0.063030    0.194108    0.407854
    9.400000    3.428759    2.544597    2.696247   -0.212738    0.371267    0.338161
    9.500000    2.911156    2.428765    2.656313   -0.146180    0.319459    0.018633
    9.600000    2.625557    2.944332    2.325941   -0.086843    0.330238    0.068570
    9.700000    2.753641    3.697823    2.880770    0.035168    0.473107   -0.076845
    9.800000    2.712096    2.967389    2.517833   -0.034404    0.414125   -0.012189
    9.900000    3.092015    3.291857    2.381426    0.183009    0.440912   -0.029111
   10.000000    2.743865    3.203126    2.838788   -0.069394    0.748848   -0.239899
   10.100000    2.499423    2.791750    2.210984   -0.072496    0.558397    0.052961
   10.200000    2.556735    2.504533    1.856413   -0.246290    0.101159    0.019965
   10.300000    3.244921    2.515995    2.023586   -0.500595   -0.224105    0.304464
   10.400000    2.310168    1.932406    1.689589   -0.080465   -0.167080    0.090657
   10.500000    2.331650    2.187729    1.682344   -0.164329   -0.012661    0.137854
   10.600000    1.997518    2.040233    1.410972   -0.130462    0.009231   -0.011987
   10.700000    1.921825    2.163885    1.355397   -0.268220   -0.180527    0.055435
   10.800000    2.124995    2.280435    1.604016   -0.330697   -0.372149    0.070540
   10.900000    1.758000    2.286950    1.714716   -0.193725   -0.173665   -0.007916
   11.000000    1.802752    2.895147    1.980282   -0.093000   -0.221849   -0.104379
   11.100000    1.650519    2.774591    2.067848   -0.148745   -0.161768   -0.193955
   11.200000    1.877712    3.985501    2.565982   -0.174758   -0.544386   -0.298827
   11.300000    1.978535    3.302530    2.524173   -0.085095   -0.377885   -0.237404
   11.400000    1.791871    3.533967    2.543626    0.059702   -0.384648   -0.164151
   11.500000    1.943128    2.943837    2.501985    0.053027   -0.467155   -0.229065
   11.600000    1.878460    2.985518    2.381469   -0.088166   -0.391200   -0.100735
   11.700000    2.396503    3.461931    2.354266   -0.365431   -0.500262   -0.053439
   11.800000    1.943762    2.823259    2.269638   -0.048160   -0.264366   -0.102475
   11.900000    1.987839    2.546606    2.280592   -0.119031    0.057067    0.006031
   12.000000    2.081714    2.466911    2.234978   -0.022836    0.204728    0.073246
   12.100000    2.222509    2.524441    2.283980   -0.011439   -0.040936   -0.009842
   12.200000    2.263825    2.189490    2.132766    0.090521   -0.283462   -0.207608
   12.300000    1.935169    1.711146    2.043561    0.075295   -0.201298   -0.179735
   12.400000    1.816033    1.787608    1.821231    0.045384   -0.017167   -0.121693
   12.500000    1.755411    1.412973    1.520096   -0.048944   -0.025122   -0.011661
   12.600000    1.979551    1.339712    1.514577   -0.195002   -0.149150    0.091149
   12.700000    1.443349    1.258489    1.360225   -0.119104   -0.089798    0.087303
   12.800000    1.612446    1.144254    1.309195    0.009409   -0.019393    0.028192
   12.900000    1.684594    1.035958    1.301924   -0.107233   -0.093607    0.184473
   13.000000    1.504671    1.047276    1.240370   -0.093812    0.037905    0.209173
   13.100000    1.377149    1.054403    1.293502    0.022400    0.003452    0.070880
   13.200000    1.597919    1.122365    1.426296   -0.008835    0.029622    0.248489
   13.300000    1.330066    1.036983    1.452153    0.004381    0.075498    0.154111
   13.400000    1.399827    1.112093    1.323445    0.072280   -0.016332    0.095839
   13.500000    1.273953    1.096169    1.323369    0.085913    0.038976    0.145889
   13.600000    1.251109    1.084951    1.285984   -0.004690    0.028461    0.122878
   13.700000    1.466059    1.021544    1.268378   -0.046412    0.000846    0.162097
   13.800000    1.181120    1.001588    1.242633   -0.041593    0.075748    0.047646
   14.000000    1.336570    0.929061    1.324262   -0.123622    0.002648   -0.035358
   14.500000    1.210452    0.812891    1.191650   -0.040435   -0.018224   -0.003004
   15.000000    1.106697    0.912967    1.283898    0.025944   -0.006807   -0.072362
   15.500000    1.145414    0.881799    1.239122   -0.002470    0.040327   -0.093516
   16.000000    1.024450    0.970719    1.097567    0.038562   -0.067217    0.002316
   16.500000    1.095020    1.136013    1.219982    0.110592   -0.047870    0.010931
   17.000000    1.068034    1.113919    1.180073   -0.004371   -0.034501    0.017731
   17.500000    1.075238    1.169296    1.035460   -0.040269   -0.041998   -0.007156
   18.000000    1.016724    1.076913    1.091255    0.021348   -0.008466   -0.052000
   18.500000    1.045045    1.169795    1.132779   -0.043907   -0.046839   -0.107952
   19.000000    1.064915    1.098063    0.913704   -0.022127   -0.063803   -0.063432
   19.500000    1.223406    1.274188    1.046953   -0.039808    0.026350   -0.046062
   20.000000    1.660757    1.366782    1.631058    0.053413   -0.080072    0.101022
   20.500000    2.178275    1.582544    1.327033   -0.125979   -0.085399    0.069949
   21.000000    1.630362    1.507410    1.574038   -0.077780   -0.007477    0.068354
   21.500000    1.548641    1.765050    1.515993    0.055634    0.029371    0.006848
   22.000000    1.619539    1.902284    1.562427    0.036850   -0.077670    0.001541
   22.500000    1.539363    2.034381    1.603814   -0.045401   -0.025608   -0.016814
   23.000000    1.850794    2.223617    1.677695    0.029877    0.020557    0.087545
   23.500000    1.540826    1.942811    1.667093   -0.051854   -0.045629   -0.070603
```

Every transition under 30 eV was moved up by the 1.172 eV that brings the gap to HSE06's, with its dipole kept, and ε₁ was found again. That takes the mean static permittivity from 3.16 to 2.91, with principal values from 2.66 to 3.06.

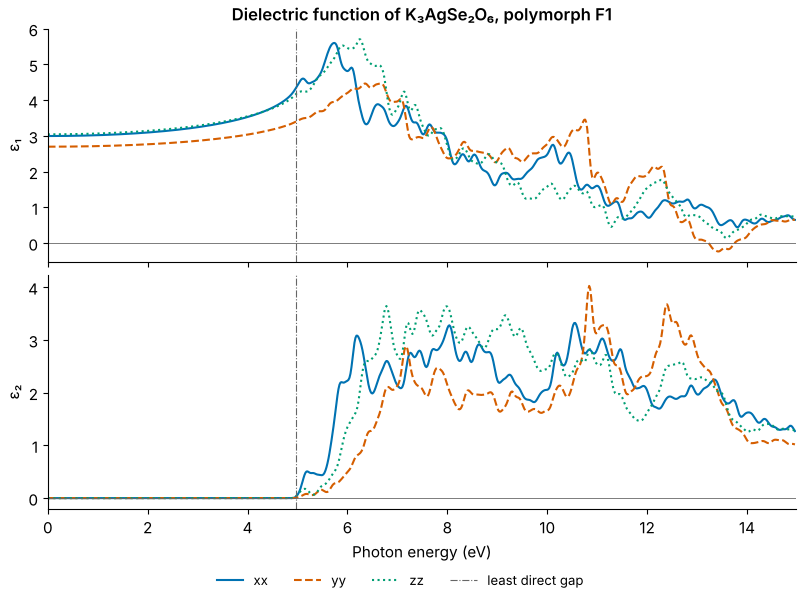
The real (top) and imaginary (bottom) diagonal parts of the dielectric tensor from independent transitions in r²SCAN+rVV10, moved up by 1.17 eV to HSE06's gap, smoothed by 0.05 eV.

The table gives the tensor that results, in the axes above, each value as a mean over 0.02 eV. The complex index is n + ik = √ε, the absorption coefficient is α = 4πk/λ, and the reflectance face on is |(√ε − 1)/(√ε + 1)|². In the table n, k and α are those of the mean of the tensor's diagonal, and R is the mean over its three principal polarisations.

| Energy (eV) | ε₁ xx | ε₁ yy | ε₁ zz | ε₁ xy | ε₁ xz | ε₁ yz | ε₂ xx | ε₂ yy | ε₂ zz | ε₂ xy | ε₂ xz | ε₂ yz | n | k | α (1/µm) | R (%) |
| --- | --- | --- | --- | --- | --- | --- | --- | --- | --- | --- | --- | --- | --- | --- | --- | --- |
| 0.0 | 3.00 | 2.70 | 3.04 | 0.10 | 0.00 | 0.04 | 0.00 | 0.00 | 0.00 | 0.00 | 0.00 | 0.00 | 1.707 | 0.000 | 0.00 | 6.8 |
| 0.5 | 3.00 | 2.70 | 3.05 | 0.10 | 0.00 | 0.04 | 0.00 | 0.00 | 0.00 | 0.00 | 0.00 | 0.00 | 1.708 | 0.000 | 0.00 | 6.8 |
| 1.0 | 3.02 | 2.72 | 3.07 | 0.10 | 0.00 | 0.04 | 0.00 | 0.00 | 0.00 | 0.00 | 0.00 | 0.00 | 1.713 | 0.000 | 0.00 | 6.9 |
| 1.5 | 3.05 | 2.74 | 3.10 | 0.11 | 0.00 | 0.04 | 0.00 | 0.00 | 0.00 | 0.00 | 0.00 | 0.00 | 1.721 | 0.000 | 0.00 | 7.0 |
| 2.0 | 3.10 | 2.77 | 3.14 | 0.11 | 0.01 | 0.04 | 0.00 | 0.00 | 0.00 | 0.00 | 0.00 | 0.00 | 1.732 | 0.000 | 0.00 | 7.2 |
| 2.5 | 3.16 | 2.81 | 3.20 | 0.11 | 0.01 | 0.04 | 0.00 | 0.00 | 0.00 | 0.00 | 0.00 | 0.00 | 1.748 | 0.000 | 0.00 | 7.4 |
| 3.0 | 3.24 | 2.86 | 3.28 | 0.12 | 0.01 | 0.05 | 0.00 | 0.00 | 0.00 | 0.00 | 0.00 | 0.00 | 1.769 | 0.000 | 0.00 | 7.7 |
| 3.5 | 3.36 | 2.94 | 3.40 | 0.13 | 0.01 | 0.05 | 0.00 | 0.00 | 0.00 | 0.00 | 0.00 | 0.00 | 1.798 | 0.000 | 0.00 | 8.1 |
| 4.0 | 3.53 | 3.04 | 3.55 | 0.14 | 0.01 | 0.05 | 0.00 | 0.00 | 0.00 | 0.00 | 0.00 | 0.00 | 1.836 | 0.000 | 0.00 | 8.7 |
| 4.1 | 3.57 | 3.06 | 3.59 | 0.14 | 0.01 | 0.06 | 0.00 | 0.00 | 0.00 | 0.00 | 0.00 | 0.00 | 1.846 | 0.000 | 0.00 | 8.8 |
| 4.2 | 3.62 | 3.09 | 3.63 | 0.14 | 0.01 | 0.06 | 0.00 | 0.00 | 0.00 | 0.00 | 0.00 | 0.00 | 1.856 | 0.000 | 0.00 | 9.0 |
| 4.3 | 3.67 | 3.12 | 3.67 | 0.15 | 0.01 | 0.06 | 0.00 | 0.00 | 0.00 | 0.00 | 0.00 | 0.00 | 1.867 | 0.000 | 0.00 | 9.1 |
| 4.4 | 3.73 | 3.15 | 3.72 | 0.15 | 0.02 | 0.06 | 0.00 | 0.00 | 0.00 | 0.00 | 0.00 | 0.00 | 1.879 | 0.000 | 0.00 | 9.3 |
| 4.5 | 3.79 | 3.18 | 3.77 | 0.15 | 0.02 | 0.06 | 0.00 | 0.00 | 0.00 | 0.00 | 0.00 | 0.00 | 1.892 | 0.000 | 0.00 | 9.5 |
| 4.6 | 3.86 | 3.21 | 3.83 | 0.15 | 0.02 | 0.06 | 0.00 | 0.00 | 0.00 | 0.00 | 0.00 | 0.00 | 1.907 | 0.000 | 0.00 | 9.7 |
| 4.7 | 3.95 | 3.25 | 3.90 | 0.15 | 0.02 | 0.06 | 0.00 | 0.00 | 0.00 | 0.00 | 0.00 | 0.00 | 1.924 | 0.000 | 0.00 | 10.0 |
| 4.8 | 4.05 | 3.30 | 3.98 | 0.15 | 0.03 | 0.06 | 0.00 | 0.00 | 0.00 | 0.00 | 0.00 | 0.00 | 1.943 | 0.000 | 0.00 | 10.2 |
| 4.9 | 4.19 | 3.35 | 4.07 | 0.15 | 0.03 | 0.06 | 0.00 | 0.00 | 0.00 | 0.00 | 0.00 | 0.00 | 1.968 | 0.000 | 0.00 | 10.6 |
| 5.0 | 4.43 | 3.43 | 4.26 | 0.12 | 0.03 | 0.04 | 0.03 | 0.01 | 0.06 | -0.01 | -0.01 | -0.01 | 2.009 | 0.008 | 0.40 | 11.2 |
| 5.1 | 4.68 | 3.50 | 4.28 | 0.10 | 0.10 | 0.05 | 0.26 | 0.04 | 0.15 | -0.06 | 0.00 | -0.01 | 2.038 | 0.037 | 1.89 | 11.6 |
| 5.2 | 4.38 | 3.49 | 4.21 | 0.22 | 0.04 | 0.09 | 0.56 | 0.10 | 0.16 | -0.15 | 0.01 | -0.04 | 2.007 | 0.068 | 3.58 | 11.2 |
| 5.3 | 4.58 | 3.59 | 4.38 | 0.19 | 0.05 | 0.09 | 0.53 | 0.05 | 0.06 | -0.07 | 0.05 | -0.02 | 2.046 | 0.052 | 2.80 | 11.8 |
| 5.4 | 4.67 | 3.72 | 4.66 | 0.15 | 0.07 | 0.04 | 0.44 | 0.12 | 0.10 | -0.14 | 0.01 | -0.03 | 2.086 | 0.053 | 2.91 | 12.4 |
| 5.5 | 4.80 | 3.67 | 4.70 | 0.36 | 0.12 | 0.14 | 0.38 | 0.17 | 0.25 | -0.18 | 0.08 | -0.13 | 2.096 | 0.064 | 3.59 | 12.5 |
| 5.6 | 5.26 | 3.81 | 4.92 | 0.40 | 0.06 | 0.20 | 0.64 | 0.08 | 0.31 | -0.05 | 0.26 | -0.03 | 2.161 | 0.079 | 4.50 | 13.5 |
| 5.7 | 5.59 | 3.98 | 5.11 | 0.46 | -0.02 | 0.21 | 1.23 | 0.29 | 0.48 | -0.06 | 0.10 | 0.01 | 2.218 | 0.150 | 8.67 | 14.4 |
| 5.8 | 5.70 | 3.99 | 5.35 | 0.36 | 0.04 | 0.20 | 1.98 | 0.24 | 0.57 | 0.12 | 0.23 | -0.03 | 2.249 | 0.206 | 12.14 | 15.1 |
| 5.9 | 4.86 | 4.12 | 5.58 | 0.46 | -0.13 | 0.18 | 2.09 | 0.38 | 1.14 | 0.09 | 0.39 | 0.11 | 2.220 | 0.271 | 16.20 | 15.0 |
| 6.0 | 4.66 | 4.19 | 5.43 | 0.35 | -0.28 | 0.17 | 2.31 | 0.54 | 1.44 | 0.06 | 0.02 | 0.09 | 2.206 | 0.324 | 19.69 | 15.1 |
| 6.1 | 5.25 | 4.38 | 5.47 | 0.46 | -0.42 | 0.20 | 2.47 | 0.60 | 1.49 | -0.07 | -0.04 | 0.13 | 2.269 | 0.335 | 20.70 | 15.9 |
| 6.2 | 4.05 | 4.29 | 5.60 | 0.65 | -0.07 | -0.04 | 2.96 | 0.78 | 1.45 | 0.26 | 0.01 | 0.11 | 2.191 | 0.394 | 24.77 | 15.5 |
| 6.3 | 3.52 | 4.43 | 5.64 | 0.52 | -0.36 | -0.05 | 2.86 | 0.86 | 2.59 | 0.18 | 0.18 | -0.06 | 2.182 | 0.482 | 30.80 | 16.1 |
| 6.4 | 3.31 | 4.51 | 5.01 | 0.58 | -0.27 | 0.25 | 2.22 | 1.34 | 2.67 | 0.34 | -0.27 | -0.26 | 2.125 | 0.489 | 31.70 | 15.0 |
| 6.5 | 3.68 | 4.35 | 5.00 | 0.42 | -0.33 | 0.35 | 1.87 | 1.24 | 2.69 | 0.43 | -0.44 | -0.16 | 2.133 | 0.454 | 29.88 | 14.8 |
| 6.6 | 3.95 | 4.46 | 5.01 | 0.42 | -0.21 | 0.43 | 2.20 | 1.52 | 2.70 | 0.34 | -0.66 | -0.05 | 2.172 | 0.492 | 32.91 | 15.6 |
| 6.7 | 3.72 | 4.59 | 4.89 | 0.46 | 0.60 | 0.84 | 2.34 | 1.71 | 3.16 | 0.45 | -0.13 | 0.36 | 2.169 | 0.554 | 37.64 | 16.1 |
| 6.8 | 3.36 | 4.09 | 3.68 | 0.19 | 0.09 | 0.20 | 2.80 | 2.14 | 3.82 | 0.61 | -0.01 | 0.71 | 2.053 | 0.711 | 48.98 | 16.5 |
| 6.9 | 3.27 | 3.94 | 3.33 | 0.25 | 0.22 | 0.08 | 2.45 | 1.96 | 2.84 | 0.27 | -0.51 | 0.28 | 1.972 | 0.613 | 42.88 | 14.6 |
| 7.0 | 3.39 | 3.87 | 3.74 | 0.35 | 0.61 | 0.37 | 2.20 | 2.32 | 2.99 | 0.37 | -0.34 | 0.36 | 2.013 | 0.622 | 44.15 | 15.1 |
| 7.1 | 3.57 | 4.22 | 4.24 | 0.51 | 0.94 | 0.72 | 2.02 | 2.59 | 2.58 | 0.30 | 0.01 | 0.76 | 2.083 | 0.575 | 41.39 | 15.1 |
| 7.2 | 3.95 | 3.02 | 3.89 | 0.53 | 0.61 | -0.09 | 2.79 | 3.23 | 3.75 | 1.02 | 0.91 | 1.51 | 2.060 | 0.791 | 57.71 | 17.1 |
| 7.3 | 3.25 | 2.95 | 3.67 | 0.18 | 0.19 | -0.63 | 2.77 | 2.34 | 2.94 | 1.05 | 0.75 | 0.86 | 1.941 | 0.692 | 51.17 | 15.2 |
| 7.4 | 3.51 | 3.00 | 3.81 | -0.23 | -0.23 | -0.62 | 2.87 | 2.16 | 3.79 | 1.00 | 0.91 | 0.46 | 1.996 | 0.736 | 55.22 | 16.5 |
| 7.5 | 2.98 | 2.94 | 3.26 | -0.46 | -0.79 | -0.75 | 2.78 | 2.18 | 3.49 | 0.45 | 0.40 | 0.25 | 1.899 | 0.742 | 56.40 | 16.1 |
| 7.6 | 3.30 | 3.09 | 2.94 | -0.05 | -0.32 | -0.46 | 2.33 | 1.83 | 3.34 | 0.16 | -0.25 | -0.16 | 1.884 | 0.663 | 51.09 | 14.0 |
| 7.7 | 3.15 | 3.27 | 3.06 | 0.07 | -0.05 | -0.29 | 3.05 | 2.29 | 2.91 | 0.53 | -0.13 | -0.14 | 1.918 | 0.718 | 56.03 | 15.0 |
| 7.8 | 3.07 | 2.83 | 2.98 | -0.05 | 0.05 | -0.06 | 2.73 | 2.52 | 3.17 | 0.52 | 0.04 | -0.06 | 1.877 | 0.749 | 59.19 | 15.1 |
| 7.9 | 3.03 | 2.62 | 3.22 | -0.24 | 0.10 | -0.04 | 2.88 | 2.45 | 3.47 | 0.58 | -0.18 | 0.02 | 1.887 | 0.778 | 62.29 | 15.6 |
| 8.0 | 2.95 | 2.33 | 2.74 | -0.28 | 0.27 | -0.15 | 3.22 | 2.08 | 3.61 | 0.42 | 0.35 | 0.22 | 1.826 | 0.814 | 65.97 | 15.4 |
| 8.1 | 2.11 | 2.34 | 2.18 | -0.17 | -0.18 | -0.42 | 3.11 | 1.87 | 3.25 | 0.23 | 0.37 | 0.03 | 1.694 | 0.810 | 66.52 | 14.5 |
| 8.2 | 2.25 | 2.50 | 2.37 | -0.17 | -0.22 | -0.21 | 2.63 | 1.68 | 3.02 | 0.43 | 0.20 | -0.25 | 1.700 | 0.719 | 59.73 | 13.1 |
| 8.3 | 2.60 | 2.86 | 2.72 | -0.32 | -0.29 | -0.18 | 2.62 | 1.68 | 2.98 | 0.28 | 0.12 | -0.19 | 1.786 | 0.680 | 57.19 | 13.4 |
| 8.4 | 2.22 | 2.71 | 2.56 | -0.42 | -0.23 | -0.01 | 2.84 | 2.13 | 3.33 | 0.32 | -0.01 | -0.26 | 1.764 | 0.784 | 66.74 | 14.8 |
| 8.5 | 2.53 | 2.57 | 2.30 | -0.33 | -0.20 | 0.23 | 2.41 | 1.94 | 3.18 | -0.07 | -0.15 | -0.05 | 1.730 | 0.725 | 62.43 | 13.3 |
| 8.6 | 2.40 | 2.56 | 2.22 | 0.00 | -0.10 | -0.01 | 2.90 | 1.96 | 3.06 | 0.12 | 0.03 | 0.05 | 1.726 | 0.765 | 66.67 | 14.0 |
| 8.7 | 2.00 | 2.58 | 2.29 | -0.18 | -0.08 | -0.05 | 2.77 | 2.00 | 2.85 | -0.02 | -0.14 | -0.04 | 1.690 | 0.751 | 66.22 | 13.5 |
| 8.8 | 1.99 | 2.51 | 2.52 | 0.08 | -0.02 | 0.13 | 2.74 | 1.97 | 2.88 | 0.02 | 0.07 | -0.06 | 1.701 | 0.743 | 66.30 | 13.4 |
| 8.9 | 1.62 | 2.33 | 2.40 | 0.17 | -0.30 | -0.08 | 2.80 | 2.01 | 3.21 | 0.14 | 0.00 | 0.12 | 1.662 | 0.804 | 72.51 | 14.2 |
| 9.0 | 1.63 | 2.21 | 2.24 | 0.29 | -0.10 | -0.01 | 2.09 | 1.62 | 3.19 | 0.24 | -0.12 | 0.10 | 1.596 | 0.721 | 65.81 | 12.0 |
| 9.1 | 1.97 | 2.58 | 2.39 | 0.05 | -0.06 | -0.18 | 2.32 | 1.68 | 3.31 | 0.57 | -0.12 | -0.04 | 1.684 | 0.724 | 66.75 | 12.9 |
| 9.2 | 2.05 | 2.69 | 1.76 | -0.05 | -0.13 | -0.12 | 2.33 | 1.73 | 3.45 | 0.45 | 0.09 | -0.10 | 1.655 | 0.755 | 70.43 | 13.6 |
| 9.3 | 1.72 | 2.40 | 1.55 | -0.18 | -0.28 | 0.02 | 2.32 | 2.25 | 3.16 | 0.37 | -0.08 | -0.35 | 1.595 | 0.807 | 76.09 | 13.9 |
| 9.4 | 1.86 | 2.45 | 1.83 | -0.07 | -0.19 | 0.12 | 2.14 | 1.90 | 3.10 | 0.36 | -0.39 | -0.11 | 1.610 | 0.739 | 70.39 | 12.6 |
| 9.5 | 1.77 | 2.18 | 1.33 | -0.10 | 0.07 | 0.26 | 1.93 | 1.78 | 3.34 | 0.36 | -0.30 | -0.09 | 1.532 | 0.767 | 73.84 | 12.8 |
| 9.6 | 1.99 | 2.42 | 1.24 | -0.12 | 0.11 | 0.16 | 1.86 | 1.61 | 2.82 | 0.41 | -0.21 | 0.04 | 1.533 | 0.683 | 66.50 | 11.7 |
| 9.7 | 2.04 | 2.53 | 1.19 | -0.16 | 0.24 | 0.24 | 1.85 | 1.69 | 2.74 | 0.48 | -0.22 | -0.01 | 1.543 | 0.678 | 66.66 | 12.0 |
| 9.8 | 2.36 | 2.47 | 1.24 | -0.30 | 0.26 | 0.21 | 1.87 | 1.68 | 2.44 | 0.44 | -0.01 | 0.05 | 1.560 | 0.640 | 63.62 | 11.5 |
| 9.9 | 2.38 | 2.65 | 1.49 | -0.30 | 0.06 | 0.19 | 2.00 | 1.55 | 2.37 | 0.37 | -0.04 | -0.01 | 1.598 | 0.616 | 61.84 | 11.2 |
| 10.0 | 2.41 | 2.71 | 1.50 | -0.34 | 0.23 | 0.38 | 2.05 | 1.66 | 2.42 | 0.46 | -0.13 | 0.05 | 1.614 | 0.633 | 64.14 | 11.8 |
| 10.1 | 2.87 | 3.10 | 1.77 | -0.34 | 0.20 | 0.47 | 2.22 | 1.87 | 2.73 | 0.30 | 0.04 | 0.43 | 1.735 | 0.655 | 67.05 | 12.8 |
| 10.2 | 2.32 | 2.93 | 1.36 | -0.42 | 0.12 | 0.29 | 3.03 | 2.11 | 2.79 | 0.59 | 0.10 | 0.50 | 1.679 | 0.786 | 81.30 | 14.6 |
| 10.3 | 2.28 | 2.64 | 1.11 | -0.69 | 0.22 | -0.07 | 2.41 | 2.11 | 2.50 | 0.29 | 0.05 | 0.59 | 1.595 | 0.734 | 76.59 | 13.4 |
| 10.4 | 2.56 | 2.85 | 1.46 | -0.73 | 0.23 | -0.22 | 2.56 | 1.80 | 2.26 | 0.24 | 0.25 | 0.35 | 1.654 | 0.667 | 70.35 | 12.5 |
| 10.5 | 2.38 | 3.16 | 1.54 | -0.68 | 0.04 | -0.04 | 3.38 | 2.09 | 2.31 | -0.11 | 0.48 | 0.17 | 1.713 | 0.757 | 80.58 | 14.0 |
| 10.6 | 1.58 | 3.07 | 1.51 | -0.43 | -0.29 | -0.02 | 3.33 | 2.54 | 2.70 | -0.25 | 0.31 | 0.35 | 1.669 | 0.856 | 91.94 | 15.7 |
| 10.7 | 1.44 | 3.31 | 1.33 | -0.25 | -0.24 | -0.04 | 2.81 | 2.64 | 2.75 | -0.11 | -0.05 | 0.37 | 1.647 | 0.829 | 89.85 | 15.3 |
| 10.8 | 1.78 | 3.88 | 1.68 | -0.02 | -0.22 | -0.12 | 2.77 | 3.80 | 2.68 | 0.14 | 0.03 | 0.53 | 1.786 | 0.864 | 94.53 | 16.3 |
| 10.9 | 1.46 | 1.42 | 0.92 | -0.58 | -0.02 | -0.17 | 2.70 | 3.14 | 2.74 | -0.13 | -0.03 | 0.42 | 1.481 | 0.965 | 106.58 | 16.7 |
| 11.0 | 1.64 | 2.11 | 1.04 | -0.24 | -0.15 | -0.04 | 2.77 | 3.04 | 2.53 | 0.00 | -0.09 | 0.51 | 1.549 | 0.896 | 99.90 | 15.2 |
| 11.1 | 1.40 | 1.80 | 1.22 | -0.63 | -0.10 | -0.12 | 3.11 | 3.10 | 2.39 | 0.02 | -0.10 | 0.43 | 1.532 | 0.936 | 105.32 | 16.2 |
| 11.2 | 1.05 | 1.42 | 0.66 | -0.41 | 0.14 | -0.36 | 2.75 | 3.27 | 2.84 | -0.05 | -0.19 | 0.93 | 1.446 | 1.021 | 115.94 | 17.6 |
| 11.3 | 1.17 | 0.99 | 0.43 | -0.47 | 0.15 | -1.01 | 2.59 | 2.55 | 2.09 | -0.17 | 0.06 | 0.34 | 1.307 | 0.921 | 105.53 | 17.2 |
| 11.4 | 1.24 | 1.34 | 0.81 | -0.48 | 0.15 | -0.85 | 2.62 | 2.59 | 1.93 | -0.34 | 0.05 | 0.00 | 1.372 | 0.868 | 100.25 | 15.4 |
| 11.5 | 0.52 | 0.99 | 0.63 | 0.00 | -0.10 | -0.51 | 2.99 | 2.42 | 1.99 | -0.43 | 0.29 | -0.14 | 1.281 | 0.964 | 112.33 | 16.7 |
| 11.6 | 0.74 | 1.47 | 0.75 | -0.20 | -0.11 | -0.42 | 2.38 | 1.88 | 1.67 | -0.15 | 0.08 | -0.14 | 1.265 | 0.782 | 91.89 | 12.5 |
| 11.7 | 0.61 | 1.63 | 0.87 | -0.23 | -0.14 | -0.39 | 2.20 | 1.99 | 1.60 | -0.17 | 0.07 | -0.02 | 1.271 | 0.761 | 90.19 | 12.2 |
| 11.8 | 0.91 | 1.96 | 1.16 | -0.31 | -0.01 | -0.61 | 2.15 | 2.27 | 1.52 | -0.25 | 0.09 | -0.13 | 1.367 | 0.725 | 86.67 | 11.5 |
| 11.9 | 0.98 | 1.91 | 1.39 | -0.27 | -0.09 | -0.52 | 2.21 | 2.42 | 1.48 | -0.48 | 0.17 | -0.35 | 1.399 | 0.727 | 87.67 | 11.0 |
| 12.0 | 0.71 | 1.92 | 1.55 | 0.05 | -0.26 | -0.23 | 2.10 | 2.33 | 1.62 | -0.32 | 0.05 | -0.35 | 1.387 | 0.727 | 88.42 | 11.4 |
| 12.1 | 0.80 | 2.16 | 1.66 | 0.03 | -0.26 | -0.25 | 1.66 | 2.35 | 1.70 | -0.17 | -0.05 | -0.16 | 1.413 | 0.674 | 82.68 | 10.6 |
| 12.2 | 0.92 | 1.97 | 1.65 | -0.07 | -0.21 | -0.24 | 1.73 | 2.87 | 1.97 | -0.15 | -0.11 | -0.14 | 1.445 | 0.758 | 93.69 | 12.0 |
| 12.3 | 1.22 | 2.29 | 1.85 | -0.05 | -0.20 | -0.44 | 1.72 | 2.97 | 2.18 | -0.19 | -0.22 | -0.27 | 1.532 | 0.748 | 93.19 | 12.1 |
| 12.4 | 1.20 | 1.32 | 1.46 | 0.07 | -0.05 | -0.12 | 1.90 | 4.00 | 2.52 | -0.15 | -0.28 | -0.46 | 1.489 | 0.943 | 118.54 | 15.4 |
| 12.5 | 1.10 | 1.06 | 1.32 | 0.10 | 0.02 | -0.08 | 1.88 | 3.12 | 2.53 | -0.06 | -0.20 | -0.34 | 1.401 | 0.895 | 113.38 | 14.4 |
| 12.6 | 1.20 | 0.73 | 1.14 | 0.02 | -0.02 | -0.02 | 1.80 | 3.51 | 2.56 | 0.06 | -0.21 | -0.29 | 1.386 | 0.947 | 120.92 | 15.6 |
| 12.7 | 1.16 | 0.61 | 1.06 | -0.14 | 0.09 | 0.00 | 1.95 | 2.93 | 2.68 | 0.03 | -0.23 | -0.46 | 1.348 | 0.935 | 120.33 | 15.4 |
| 12.8 | 1.29 | 0.71 | 0.70 | -0.16 | 0.10 | 0.10 | 1.84 | 2.71 | 2.14 | -0.14 | -0.08 | -0.21 | 1.286 | 0.867 | 112.42 | 14.0 |
| 12.9 | 0.95 | 0.21 | 0.75 | 0.21 | 0.03 | 0.09 | 2.15 | 3.12 | 2.24 | -0.03 | -0.19 | -0.48 | 1.269 | 0.987 | 129.03 | 16.9 |
| 13.0 | 0.99 | 0.05 | 0.78 | -0.08 | 0.17 | 0.35 | 1.89 | 2.68 | 2.24 | -0.10 | -0.05 | -0.16 | 1.216 | 0.933 | 122.94 | 16.2 |
| 13.1 | 1.12 | 0.13 | 0.70 | 0.07 | 0.08 | 0.22 | 2.05 | 2.54 | 2.30 | -0.08 | 0.01 | 0.14 | 1.232 | 0.932 | 123.72 | 16.2 |
| 13.2 | 1.00 | 0.07 | 0.56 | 0.03 | -0.01 | -0.14 | 2.05 | 2.32 | 2.15 | -0.05 | 0.02 | 0.03 | 1.180 | 0.922 | 123.37 | 16.2 |
| 13.3 | 0.95 | -0.23 | 0.38 | 0.06 | -0.07 | -0.12 | 2.19 | 2.29 | 2.09 | -0.01 | -0.07 | -0.11 | 1.137 | 0.964 | 129.98 | 18.0 |
| 13.4 | 0.61 | -0.25 | 0.31 | -0.06 | 0.06 | 0.02 | 2.27 | 2.11 | 1.97 | -0.04 | -0.17 | -0.28 | 1.086 | 0.976 | 132.53 | 18.4 |
| 13.5 | 0.51 | -0.11 | 0.31 | -0.04 | 0.16 | 0.19 | 1.88 | 1.73 | 2.07 | 0.09 | -0.14 | -0.12 | 1.035 | 0.913 | 124.96 | 17.1 |
| 13.6 | 0.58 | -0.20 | 0.08 | -0.12 | 0.23 | 0.07 | 1.77 | 1.73 | 1.71 | 0.08 | -0.05 | -0.03 | 0.974 | 0.892 | 122.90 | 17.6 |
| 13.7 | 0.68 | -0.12 | 0.29 | -0.19 | 0.22 | -0.01 | 1.85 | 1.37 | 1.47 | -0.11 | -0.03 | -0.03 | 0.967 | 0.808 | 112.20 | 15.8 |
| 13.8 | 0.25 | 0.06 | 0.34 | 0.00 | 0.18 | 0.04 | 1.82 | 1.33 | 1.45 | -0.17 | 0.09 | -0.16 | 0.939 | 0.817 | 114.26 | 15.3 |
| 13.9 | 0.68 | 0.13 | 0.44 | 0.06 | 0.11 | 0.10 | 1.54 | 1.26 | 1.34 | -0.08 | 0.07 | -0.09 | 0.964 | 0.715 | 100.67 | 12.2 |
| 14.0 | 0.65 | 0.15 | 0.51 | -0.02 | 0.18 | 0.07 | 1.64 | 1.07 | 1.22 | 0.02 | 0.03 | -0.05 | 0.953 | 0.687 | 97.43 | 11.7 |
| 14.1 | 0.54 | 0.36 | 0.67 | -0.01 | 0.15 | 0.12 | 1.63 | 1.06 | 1.36 | -0.13 | 0.23 | -0.10 | 0.993 | 0.680 | 97.21 | 10.7 |
| 14.2 | 0.53 | 0.48 | 0.72 | 0.07 | -0.03 | 0.09 | 1.43 | 1.07 | 1.24 | -0.06 | 0.14 | 0.02 | 0.988 | 0.632 | 90.95 | 9.3 |
| 14.3 | 0.76 | 0.55 | 0.84 | 0.03 | 0.11 | 0.08 | 1.49 | 1.11 | 1.45 | -0.01 | 0.15 | 0.01 | 1.059 | 0.638 | 92.42 | 9.0 |
| 14.4 | 0.56 | 0.52 | 0.75 | 0.03 | -0.04 | 0.08 | 1.46 | 1.01 | 1.38 | -0.01 | 0.17 | 0.08 | 1.007 | 0.636 | 92.88 | 9.2 |
| 14.5 | 0.64 | 0.68 | 0.67 | 0.05 | -0.07 | -0.01 | 1.30 | 1.07 | 1.37 | 0.02 | 0.15 | 0.08 | 1.019 | 0.612 | 89.93 | 8.4 |
| 14.6 | 0.59 | 0.61 | 0.67 | -0.01 | -0.04 | 0.00 | 1.35 | 1.11 | 1.28 | 0.04 | 0.09 | -0.02 | 1.003 | 0.619 | 91.66 | 8.7 |
| 14.7 | 0.77 | 0.64 | 0.75 | -0.07 | -0.08 | -0.01 | 1.34 | 1.12 | 1.34 | 0.06 | 0.13 | 0.01 | 1.045 | 0.607 | 90.40 | 8.2 |
| 14.8 | 0.81 | 0.59 | 0.76 | -0.07 | -0.06 | 0.01 | 1.23 | 0.99 | 1.30 | 0.01 | 0.15 | 0.00 | 1.025 | 0.572 | 85.81 | 7.5 |
| 14.9 | 0.65 | 0.67 | 0.77 | -0.06 | -0.19 | 0.04 | 1.42 | 1.05 | 1.32 | -0.04 | 0.12 | -0.01 | 1.035 | 0.611 | 92.23 | 8.5 |
| 15.0 | 0.77 | 0.65 | 0.76 | -0.03 | -0.16 | 0.03 | 1.21 | 1.02 | 1.27 | -0.05 | 0.03 | 0.10 | 1.026 | 0.571 | 86.74 | 7.5 |
| 15.5 | 0.74 | 0.83 | 0.83 | -0.03 | -0.05 | -0.02 | 1.17 | 0.91 | 1.18 | -0.03 | 0.04 | 0.04 | 1.036 | 0.523 | 82.22 | 6.3 |
| 16.0 | 0.86 | 1.05 | 1.00 | 0.08 | -0.03 | 0.03 | 1.13 | 0.89 | 1.31 | 0.06 | -0.03 | 0.01 | 1.105 | 0.502 | 81.35 | 5.6 |
| 16.5 | 0.92 | 1.13 | 0.87 | -0.02 | 0.01 | 0.02 | 1.09 | 0.92 | 1.20 | 0.10 | 0.01 | 0.06 | 1.100 | 0.486 | 81.35 | 5.4 |
| 17.0 | 0.96 | 1.25 | 0.97 | -0.04 | 0.07 | -0.14 | 1.05 | 0.98 | 1.13 | 0.06 | -0.05 | 0.04 | 1.130 | 0.467 | 80.48 | 5.1 |
| 17.5 | 1.03 | 1.30 | 1.01 | -0.04 | 0.01 | -0.02 | 1.03 | 1.19 | 1.26 | 0.08 | 0.04 | -0.04 | 1.167 | 0.498 | 88.25 | 5.6 |
| 18.0 | 0.96 | 1.07 | 0.78 | -0.12 | -0.04 | 0.01 | 1.11 | 1.20 | 1.26 | 0.01 | 0.01 | -0.06 | 1.107 | 0.536 | 97.82 | 6.4 |
| 18.5 | 0.96 | 1.13 | 0.80 | -0.09 | 0.00 | -0.02 | 1.11 | 1.15 | 1.13 | -0.01 | -0.01 | -0.05 | 1.107 | 0.511 | 95.74 | 5.9 |
| 19.0 | 0.96 | 1.11 | 0.92 | -0.05 | -0.03 | 0.01 | 1.05 | 1.16 | 1.05 | 0.01 | -0.01 | 0.01 | 1.112 | 0.489 | 94.16 | 5.4 |
| 19.5 | 1.16 | 1.08 | 0.91 | -0.08 | -0.03 | -0.05 | 0.93 | 1.05 | 1.02 | 0.00 | -0.06 | -0.01 | 1.119 | 0.447 | 88.35 | 4.6 |
| 20.0 | 1.24 | 1.25 | 1.01 | -0.06 | 0.07 | -0.02 | 1.08 | 1.09 | 1.00 | 0.01 | -0.03 | 0.00 | 1.172 | 0.450 | 91.15 | 4.8 |
| 20.5 | 1.37 | 1.40 | 1.13 | -0.06 | -0.04 | 0.02 | 0.99 | 1.04 | 0.82 | -0.05 | 0.01 | -0.03 | 1.207 | 0.393 | 81.58 | 3.9 |
| 21.0 | 1.44 | 1.33 | 1.38 | 0.03 | 0.07 | -0.08 | 1.53 | 1.24 | 1.22 | 0.04 | 0.00 | -0.08 | 1.286 | 0.518 | 110.22 | 6.4 |
| 21.5 | 1.47 | 1.24 | 1.17 | -0.18 | 0.03 | 0.10 | 2.26 | 1.64 | 1.48 | 0.03 | 0.19 | -0.13 | 1.323 | 0.678 | 147.79 | 9.6 |
| 22.0 | 0.61 | 1.08 | 1.10 | 0.02 | -0.02 | 0.07 | 2.18 | 1.67 | 1.69 | -0.25 | -0.03 | 0.17 | 1.224 | 0.753 | 167.98 | 11.3 |
| 22.5 | 0.62 | 1.15 | 0.77 | 0.02 | -0.02 | 0.09 | 1.42 | 1.55 | 1.54 | -0.01 | -0.02 | 0.04 | 1.134 | 0.664 | 151.42 | 9.5 |
| 23.0 | 0.58 | 0.97 | 0.76 | -0.06 | -0.06 | -0.09 | 1.81 | 1.91 | 1.69 | 0.00 | -0.06 | -0.01 | 1.168 | 0.772 | 179.94 | 11.9 |
| 23.5 | 0.44 | 0.74 | 0.67 | 0.01 | 0.08 | 0.07 | 1.53 | 1.98 | 1.52 | -0.10 | -0.03 | 0.00 | 1.097 | 0.765 | 182.10 | 12.0 |
| 24.0 | 0.44 | 0.50 | 0.44 | 0.00 | 0.08 | 0.03 | 1.58 | 2.09 | 1.68 | 0.05 | 0.05 | 0.05 | 1.073 | 0.831 | 202.18 | 14.0 |
| 24.5 | 0.02 | -0.05 | 0.30 | 0.04 | 0.06 | -0.04 | 1.64 | 1.99 | 1.83 | 0.07 | -0.05 | -0.08 | 0.978 | 0.931 | 231.24 | 18.2 |
| 25.0 | -0.01 | -0.30 | 0.10 | -0.15 | 0.03 | 0.11 | 1.60 | 1.58 | 1.75 | -0.12 | 0.08 | 0.11 | 0.889 | 0.926 | 234.70 | 20.2 |

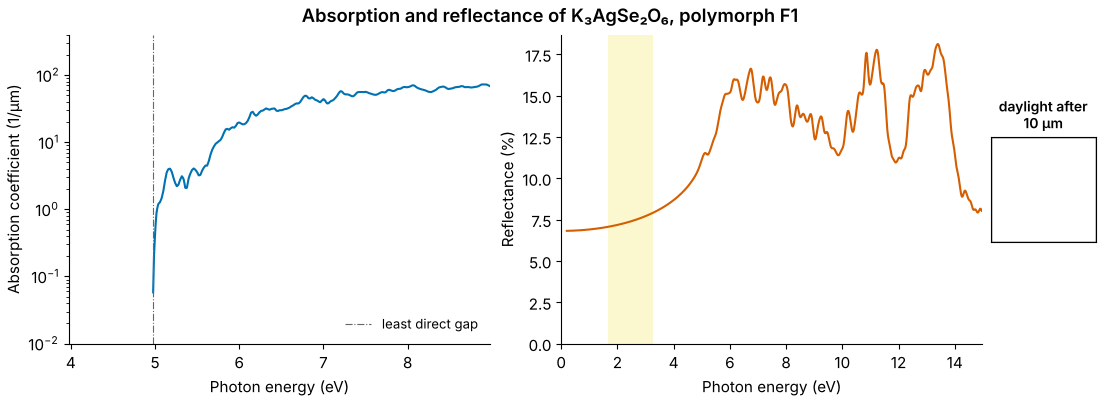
The absorption coefficient of the mean permittivity (left), and the reflectance face on as a mean over polarisations, smoothed by 0.05 eV (middle), moved up by 1.17 eV to HSE06's gap. Yellow marks the visible range. The square is the colour of daylight after 10 µm of the crystal, with no loss to reflection.

Daylight that has passed 10 µm of the crystal has the CIELAB coordinates L* 100, a* 0, b* 0, which is colourless. With no shift it has L* 100, a* 0, b* 0, which is colourless. Daylight and the eye are the CIE's standards, D65 and the observer of 1931.

These are the most prominent peaks of the mean ε₂ between bands below 15 eV, after smoothing by 0.1 eV. The shares are those of the transitions within 0.25 eV of each, by the shells on which they start and end.

| Energy (eV) | ε₂ | Largest shares |
| --- | --- | --- |
| 7.96 | 2.93 | O p → O p 20%, O p → Se p 16% and Ag d → O p 10% |
| 10.86 | 3.00 | O p → O p 18%, O p → K d 12% and O p → Se p 10% |
| 12.48 | 2.60 | O p → K d 20%, O p → O p 13% and O p → Se p 11% |

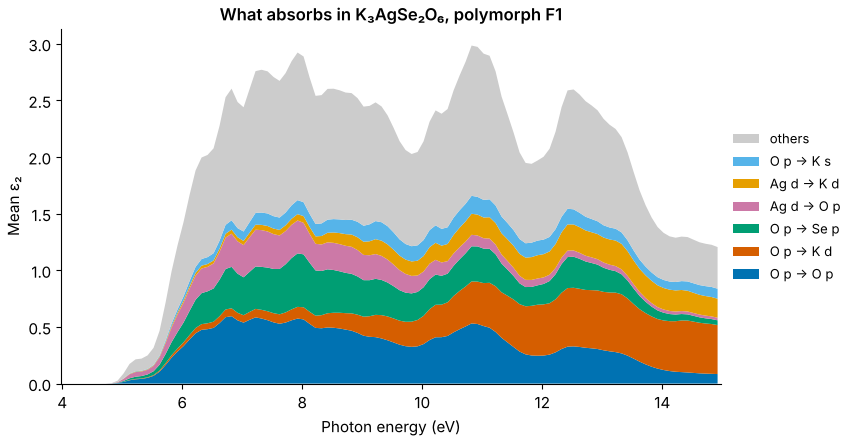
The mean ε₂, moved up by 1.17 eV to HSE06's gap, smoothed by 0.1 eV and split by the shells on which its transitions start and end. The shares are those at the coarser mesh's points, by the states' weights in the atoms' spheres.

#### Energy loss and films

A fast electron loses energy in proportion to −Im(1/ε), which peaks at a plasmon, where ε₁ passes through zero. A peak at which ε₁ stays far from zero comes from transitions between bands, and the main plasmon can lie above the range shown. Local fields, which are left out, move such peaks, and transitions above 30 eV count here only by their static part.

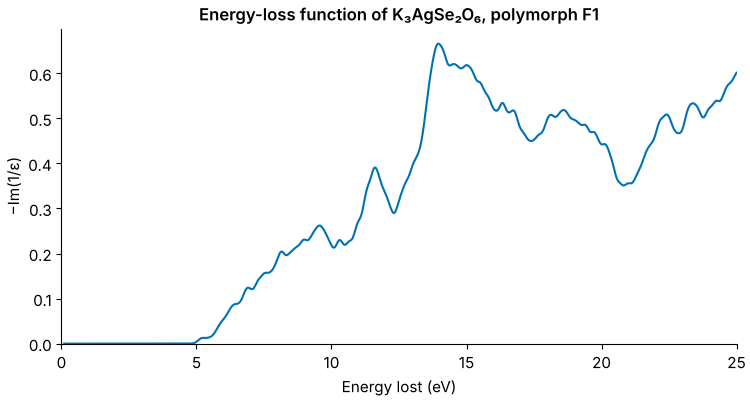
The loss function of the mean permittivity, as fast electrons would see it at small angles, moved up by 1.17 eV to HSE06's gap, smoothed by 0.1 eV.

| Peak (eV) | −Im(1/ε) | ε₁ there | ε₂ there |
| --- | --- | --- | --- |
| 11.62 | 0.39 | 1.04 | 1.95 |
| 13.96 | 0.67 | 0.41 | 1.37 |
| 18.60 | 0.52 | 0.92 | 1.11 |

A free-standing film of thickness d passes the share |(1 − r²) e^(iδ) / (1 − r² e^(2iδ))|² of the light, with r = (√ε − 1)/(√ε + 1) and δ = 2π √ε d/λ. The table gives it in %, for the mean permittivity.

| Wavelength (nm) | 50 nm | 200 nm | 1000 nm |
| --- | --- | --- | --- |
| 193 | 16.4 | 0.1 | 0.0 |
| 248 | 83.2 | 72.8 | 55.4 |
| 355 | 72.2 | 99.8 | 94.7 |
| 405 | 74.0 | 84.6 | 84.8 |
| 486 | 77.9 | 74.9 | 89.1 |
| 589 | 82.3 | 91.3 | 96.4 |
| 656 | 84.8 | 99.0 | 84.1 |
| 1064 | 93.0 | 79.5 | 88.2 |
| 1550 | 96.5 | 76.5 | 89.5 |
| 2500 | 98.6 | 84.7 | 79.2 |

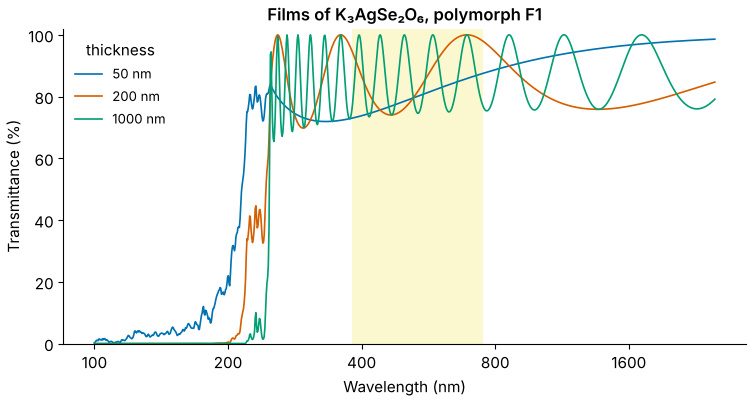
The transmittance of free-standing films of fine grains, with their interference fringes, moved up by 1.17 eV to HSE06's gap. Yellow marks the visible range.

#### Refractive index

Under the gap the principal indices are the roots of the tensor's eigenvalues, and the birefringence is the greatest less the least. The lattice's part, which lowers the index in the infrared, is left out.

| Wavelength (nm) | Least | Middle | Greatest | Mean | Birefringence |
| --- | --- | --- | --- | --- | --- |
| 355 | 1.702 | 1.837 | 1.849 | 1.796 | 0.147 |
| 405 | 1.683 | 1.810 | 1.821 | 1.771 | 0.138 |
| 486 | 1.666 | 1.785 | 1.796 | 1.749 | 0.130 |
| 589 | 1.655 | 1.769 | 1.780 | 1.734 | 0.125 |
| 656 | 1.650 | 1.763 | 1.773 | 1.729 | 0.123 |
| 1064 | 1.639 | 1.747 | 1.757 | 1.714 | 0.119 |
| 1550 | 1.635 | 1.742 | 1.753 | 1.710 | 0.117 |
| 2500 | 1.634 | 1.739 | 1.750 | 1.708 | 0.116 |
| 5000 | 1.633 | 1.738 | 1.749 | 1.707 | 0.116 |

The Abbe number is (n₅₈₉ − 1)/(n₄₈₆ − n₆₅₆) = 0.7344/0.02050 = 36. Infrared phonons and excitons, which are missing, would both lower it.

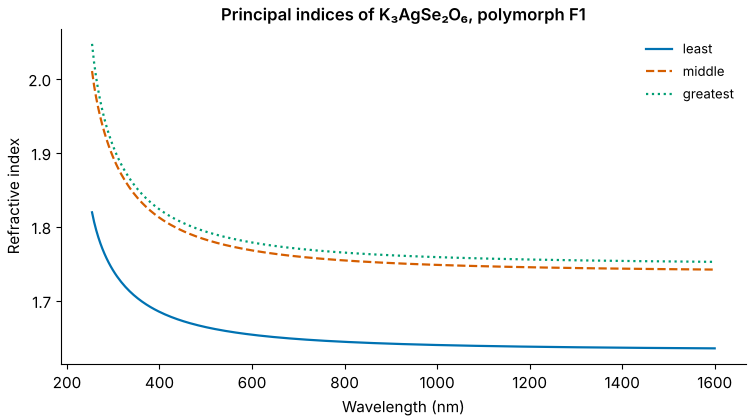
The three principal refractive indices where the crystal doesn't absorb by direct transitions, moved up by 1.17 eV to HSE06's gap. The lattice's part is left out.

Up to 3.73 eV the mean permittivity fits Sellmeier's form n² = 1.8040 + 1.1100 λ²/(λ² − 0.02793), with λ in µm, and misses by 1.8e-04 as a root mean square. From it come the group index, n − λ dn/dλ, and the dispersion of the group velocity, λ³/(2πc²) d²n/dλ². The lattice's part, which turns the dispersion negative in the infrared, is left out.

| Wavelength (nm) | Index | Group index | Dispersion (fs²/mm) |
| --- | --- | --- | --- |
| 355 | 1.797 | 2.023 | 570 |
| 405 | 1.773 | 1.927 | 415 |
| 486 | 1.750 | 1.847 | 289 |
| 589 | 1.735 | 1.796 | 211 |
| 656 | 1.729 | 1.777 | 180 |
| 1064 | 1.715 | 1.732 | 98 |
| 1550 | 1.711 | 1.719 | 64 |
| 2500 | 1.709 | 1.711 | 39 |

#### Excitons

The gap is indirect, so this is the exciton between the two band edges, and not the one that light makes directly. The band structure's run gave the edges' curvatures along x, y and z, as inverse masses in units of the free electron's: 0.682, 0.115, 0.031 for holes and 0.420, 0.094, 0.388 for electrons. Their means are 0.276 and 0.301, so the reduced mass is μ = 1/(0.276 + 0.301) = 1.734. With the electronic permittivity ε = 2.91, the hydrogen model binds an exciton by 13.606 eV × μ/ε² = 2779 meV, at a radius of 0.529 Å × ε/μ = 0.9 Å. That radius is under 8 Å, the least at which the model is trusted here, so the number only says that the exciton is tightly bound.

#### Error bars

Each value was found again from the coarser mesh's spectrum, and with the gap raised by its own error bar. Its error bar is the root of the sum of the two changes' squares. That covers the sampling of the Brillouin zone alone. The last column has each value with r²SCAN+rVV10's own gap, and so shows how much it hangs on the functional. Neither covers excitons, local fields or the lattice's motion.

|  | Finer mesh | Coarser mesh | Gap raised by its error bar | ± | With no shift |
| --- | --- | --- | --- | --- | --- |
| Mean electronic permittivity after the shift | 2.914 | 2.914 | 2.913 | 0.001 | 3.161 |
| Least principal permittivity | 2.665 | 2.665 | 2.664 | 0.001 | 2.862 |
| Greatest principal permittivity | 3.057 | 3.056 | 3.056 | 0.001 | 3.332 |
| Mean index at 589 nm | 1.7344 | 1.7344 | 1.7341 | 0.0003 | 1.8227 |
| Birefringence at 589 nm without local fields | 0.1251 | 0.1247 | 0.1251 | 0.0004 | 0.1500 |
| Abbe number | 35.8 | 35.8 | 35.9 | 0.1 | 23.2 |
| Energy at which absorption first reaches 1 per µm (eV) | 5.024 | 5.037 | 5.028 | 0.014 | 3.893 |
| Absorption 0.5 eV above the least direct gap (1/µm) | 3.90 | 3.34 | 3.90 | 0.56 | 3.03 |
| Absorption 1 eV above the least direct gap (1/µm) | 19.11 | 21.12 | 19.19 | 2.01 | 15.30 |
| Reflectance at 589 nm (%) | 7.22 | 7.22 | 7.22 | 0.00 | 8.50 |

The error bar of HSE06's gaps is the 0.0043 eV between its two meshes, and covers the mesh alone.

#### Limits

The least gap is 0.23 eV under the least direct one, and absorption between the two, which needs a phonon, is left out.

The shift rests on HSE06. Another hybrid can give another gap, which the error bars don't cover.

The exciton's radius is too small for the hydrogen model, so its binding is only a rough size.

Local fields differ between the axes, so they can change the birefringence by far more than its error bar here. A self-consistent response to a field includes them, and this spectrum doesn't.



Further known sources of error: the limited number of empty bands.

## Carrier masses of K3AgSe2O6 (F1)

The bands are VASP's, in r²SCAN, with a Hubbard U where the polymorph has one.

The values are those of state F1-1, which stands for the polymorph.

### The bands

The cell, in Å, is the one relaxed in r²SCAN+rVV10, with 24 atoms. Tensors below are in its Cartesian frame, directions in square brackets are the nearest short multiples of its vectors, within 8°, and k-points are fractions of its reciprocal vectors.

```
    5.6137     0.0227    -0.0024
   -0.1668     6.9698     0.0058
   -0.2011    -0.3771    10.7850
```

The density was found in r²SCAN without spin–orbit coupling, in VASP, with plane waves to 500 eV on a 5×4×3 mesh. rVV10, which serves the forces, is left out.

VASP printed these iterations, with the energy, its change and the residuals:

```
       N       E                     dE             d eps       ncg     rms          rms(c)
DAV:   1    -0.251020629856E+03   -0.25102E+03   -0.38055E+00  9504   0.133E+01    0.178E+00
DAV:   2    -0.251003972479E+03    0.16657E-01   -0.33096E-01 12321   0.431E+00    0.114E+00
DAV:   3    -0.251004154783E+03   -0.18230E-03   -0.72239E-02 12474   0.137E+00    0.635E-01
DAV:   4    -0.251002849182E+03    0.13056E-02   -0.13953E-02 12321   0.923E-01    0.287E-01
DAV:   5    -0.251002534596E+03    0.31459E-03   -0.25930E-03 10908   0.280E-01    0.115E-01
DAV:   6    -0.251002580283E+03   -0.45688E-04   -0.38212E-04 10116   0.146E-01    0.753E-02
DAV:   7    -0.251002583949E+03   -0.36654E-05   -0.67168E-05  5787   0.517E-02    0.291E-02
DAV:   8    -0.251002569695E+03    0.14254E-04   -0.31706E-05  5301   0.570E-02    0.731E-03
DAV:   9    -0.251002562437E+03    0.72580E-05   -0.19381E-05  5301   0.374E-02    0.518E-03
DAV:  10    -0.251002560281E+03    0.21553E-05   -0.11904E-05  5301   0.336E-02
   1 F= -.25100256E+03 E0= -.25100256E+03  d E =-.183739E-15
```

Transport needs the bands' slopes within a few kT of each edge, which a uniform mesh smooths over where a valley is narrow. So the levels were found on an 8×6×4 mesh, and its spacing was then halved, up to three times, wherever a band bends sharply near an edge. That gave 354 distinct k-points, 100 of them on the uniform mesh. 10 valence and 6 conduction bands come within 1.2 eV of the edges, and BoltzTraP2 fitted each by a Fourier series that reaches 83 Å in real space. The density, the levels and the fit took 862 s on 60 CPUs (Intel Xeon).

These are the levels in eV that VASP returned at the 160 k-points that come nearest to either edge, with the nearest first. V1 is the highest valence level and C1 the lowest conduction level.

| k | V3 | V2 | V1 | C1 | C2 | C3 |
| --- | --- | --- | --- | --- | --- | --- |
| (0.5, 0, 0) | 1.5334 | 2.0183 | 2.0983 | 5.9918 | 6.0540 | 6.6214 |
| (0, 0, 0) | 1.4969 | 2.3391 | 2.3801 | 6.3559 | 6.4649 | 6.6257 |
| (0, 0, 0.125) | 1.5058 | 2.3416 | 2.3794 | 6.3621 | 6.4681 | 6.6271 |
| (0.5, 0.083, 0) | 1.5435 | 2.0172 | 2.0985 | 5.9940 | 6.0594 | 6.6267 |
| (0, 0.083, −0.125) | 1.5134 | 2.3403 | 2.3784 | 6.3525 | 6.4787 | 6.6267 |
| (0, 0.083, 0) | 1.5038 | 2.3400 | 2.3777 | 6.3632 | 6.4669 | 6.6273 |
| (0, 0.083, −0.25) | 1.5207 | 2.3447 | 2.3776 | 6.3556 | 6.4924 | 6.6282 |
| (0.062, 0, 0.25) | 1.5199 | 2.3211 | 2.3773 | 6.3185 | 6.4965 | 6.6787 |
| (0, 0, 0.25) | 1.5138 | 2.3478 | 2.3771 | 6.3794 | 6.4716 | 6.6294 |
| (0.062, −0.083, 0.375) | 1.5182 | 2.3220 | 2.3771 | 6.3063 | 6.4956 | 6.7029 |
| (0.062, 0, 0.375) | 1.5176 | 2.3260 | 2.3767 | 6.3393 | 6.4797 | 6.6938 |
| (0, 0.083, 0.125) | 1.5113 | 2.3440 | 2.3753 | 6.3851 | 6.4600 | 6.6302 |
| (0.062, −0.083, 0.25) | 1.5246 | 2.3189 | 2.3753 | 6.2917 | 6.5064 | 6.6839 |
| (0.5, 0.083, −0.125) | 1.5465 | 2.0017 | 2.1185 | 5.9981 | 6.0649 | 6.5886 |
| (0.438, −0.083, 0) | 1.5418 | 2.0278 | 2.1051 | 5.9985 | 6.0773 | 6.6287 |
| (0, 0.167, −0.25) | 1.5410 | 2.3410 | 2.3747 | 6.3453 | 6.5150 | 6.6297 |
| (0, 0.083, −0.375) | 1.5190 | 2.3512 | 2.3747 | 6.3713 | 6.4961 | 6.6291 |
| (0.438, 0, 0) | 1.5276 | 2.0286 | 2.1091 | 5.9989 | 6.0760 | 6.6230 |
| (0.062, −0.083, 0.5) | 1.5094 | 2.3280 | 2.3740 | 6.3321 | 6.4662 | 6.7154 |
| (0.062, 0, 0.125) | 1.5155 | 2.3207 | 2.3739 | 6.3083 | 6.4906 | 6.6648 |
| (0.5, 0, 0.125) | 1.5337 | 2.0017 | 2.1176 | 5.9995 | 6.0607 | 6.5761 |
| (0, 0.167, −0.125) | 1.5362 | 2.3396 | 2.3737 | 6.3579 | 6.4930 | 6.6302 |
| (0, 0, 0.375) | 1.5146 | 2.3554 | 2.3735 | 6.4028 | 6.4660 | 6.6302 |
| (0.062, 0.083, 0.25) | 1.5272 | 2.3242 | 2.3734 | 6.3545 | 6.4899 | 6.6746 |
| (0, 0.167, −0.375) | 1.5343 | 2.3449 | 2.3733 | 6.3490 | 6.5279 | 6.6285 |
| (0.062, −0.167, 0.375) | 1.5350 | 2.3176 | 2.3730 | 6.2860 | 6.5165 | 6.7062 |
| (0.5, 0.167, 0) | 1.5677 | 2.0142 | 2.0985 | 6.0004 | 6.0742 | 6.6421 |
| (0.062, 0.083, 0.125) | 1.5219 | 2.3222 | 2.3727 | 6.3368 | 6.4938 | 6.6617 |
| (0.062, −0.167, 0.5) | 1.5155 | 2.3211 | 2.3727 | 6.3077 | 6.4889 | 6.7219 |
| (0, 0.083, 0.25) | 1.5187 | 2.3512 | 2.3719 | 6.4115 | 6.4533 | 6.6318 |
| (0.062, 0, 0.5) | 1.5145 | 2.3335 | 2.3717 | 6.3654 | 6.4468 | 6.7030 |
| (0.5, 0.167, −0.125) | 1.5712 | 2.0012 | 2.1180 | 6.0017 | 6.0786 | 6.6088 |
| (0, 0.25, −0.375) | 1.5601 | 2.3355 | 2.3715 | 6.3416 | 6.5551 | 6.6315 |
| (0, 0.167, 0) | 1.5260 | 2.3417 | 2.3709 | 6.3851 | 6.4719 | 6.6321 |
| (0.062, 0.083, 0.375) | 1.5264 | 2.3300 | 2.3709 | 6.3775 | 6.4638 | 6.6880 |
| (0, 0, 0.5) | 1.5127 | 2.3597 | 2.3708 | 6.4176 | 6.4578 | 6.6302 |
| (0, 0.25, −0.25) | 1.5714 | 2.3352 | 2.3708 | 6.3503 | 6.5360 | 6.6375 |
| (0, 0.5, 0.5) | 1.6038 | 2.3106 | 2.3705 | 6.3588 | 6.6002 | 6.6046 |
| (0, 0.083, 0.5) | 1.5155 | 2.3574 | 2.3702 | 6.3949 | 6.4836 | 6.6297 |
| (0, 0.333, 0.5) | 1.5696 | 2.3252 | 2.3700 | 6.3497 | 6.5807 | 6.6230 |
| (0.438, −0.083, 0.125) | 1.5450 | 2.0127 | 2.1246 | 6.0034 | 6.0701 | 6.6473 |
| (0.062, −0.083, 0.125) | 1.5211 | 2.3205 | 2.3699 | 6.2918 | 6.4951 | 6.6692 |
| (0, 0.167, 0.5) | 1.5230 | 2.3500 | 2.3696 | 6.3673 | 6.5230 | 6.6270 |
| (0, 0.25, 0.5) | 1.5385 | 2.3382 | 2.3696 | 6.3518 | 6.5597 | 6.6231 |
| (0.062, −0.25, 0.5) | 1.5494 | 2.3125 | 2.3694 | 6.2986 | 6.5142 | 6.7198 |
| (0.062, 0.083, 0) | 1.5127 | 2.3252 | 2.3693 | 6.3289 | 6.4811 | 6.6545 |
| (0.062, −0.167, 0.25) | 1.5447 | 2.3173 | 2.3687 | 6.2800 | 6.5260 | 6.6843 |
| (0.5, 0.083, 0.125) | 1.5397 | 2.0004 | 2.1160 | 6.0047 | 6.0671 | 6.5742 |
| (0, 0.083, 0.375) | 1.5186 | 2.3581 | 2.3685 | 6.4165 | 6.4610 | 6.6309 |
| (0.438, −0.167, 0) | 1.5698 | 2.0250 | 2.1018 | 6.0050 | 6.0877 | 6.6440 |
| (0.438, 0.083, 0) | 1.5374 | 2.0273 | 2.1136 | 6.0052 | 6.0849 | 6.6273 |
| (0, 0.333, −0.25) | 1.6035 | 2.3271 | 2.3681 | 6.3671 | 6.5503 | 6.6460 |
| (0, 0.25, −0.125) | 1.5704 | 2.3374 | 2.3676 | 6.3775 | 6.5089 | 6.6391 |
| (0.062, −0.25, −0.375) | 1.5501 | 2.3159 | 2.3673 | 6.3302 | 6.4798 | 6.7273 |
| (0, 0.333, 0.375) | 1.5753 | 2.3285 | 2.3672 | 6.3709 | 6.5803 | 6.6106 |
| (0.062, −0.333, −0.375) | 1.5839 | 2.3048 | 2.3672 | 6.3342 | 6.5013 | 6.7225 |
| (0.062, 0.167, 0) | 1.5284 | 2.3246 | 2.3671 | 6.3571 | 6.4936 | 6.6568 |
| (0.062, −0.167, −0.375) | 1.5219 | 2.3267 | 2.3670 | 6.3409 | 6.4525 | 6.7273 |
| (0.062, 0.167, 0.125) | 1.5358 | 2.3243 | 2.3669 | 6.3725 | 6.4995 | 6.6643 |
| (0, 0.167, 0.125) | 1.5278 | 2.3473 | 2.3668 | 6.4206 | 6.4529 | 6.6333 |
| (0.062, −0.25, 0.375) | 1.5655 | 2.3122 | 2.3665 | 6.2832 | 6.5432 | 6.7026 |
| (0.438, 0, −0.125) | 1.5281 | 2.0123 | 2.1278 | 6.0069 | 6.0944 | 6.5435 |
| (0.438, 0, 0.125) | 1.5286 | 2.0134 | 2.1270 | 6.0070 | 6.0704 | 6.6319 |
| (0, 0.5, 0.25) | 1.6322 | 2.3178 | 2.3659 | 6.3991 | 6.5760 | 6.6207 |
| (0.062, −0.083, −0.375) | 1.5128 | 2.3355 | 2.3658 | 6.3623 | 6.4293 | 6.7175 |
| (0, 0.25, 0.375) | 1.5468 | 2.3425 | 2.3654 | 6.3773 | 6.5449 | 6.6198 |
| (0.438, −0.167, 0.125) | 1.5724 | 2.0113 | 2.1211 | 6.0080 | 6.0785 | 6.6689 |
| (0.062, 0.083, 0.5) | 1.5234 | 2.3378 | 2.3650 | 6.3987 | 6.4292 | 6.6954 |
| (0.062, 0.25, −0.125) | 1.5668 | 2.3223 | 2.3649 | 6.3794 | 6.4848 | 6.6810 |
| (0.062, −0.417, −0.25) | 1.6214 | 2.3008 | 2.3649 | 6.3884 | 6.4856 | 6.7201 |
| (0.062, 0.167, −0.125) | 1.5337 | 2.3287 | 2.3648 | 6.3505 | 6.4790 | 6.6605 |
| (0.438, −0.083, −0.125) | 1.5393 | 2.0103 | 2.1238 | 6.0086 | 6.0978 | 6.5444 |
| (0, 0.417, 0.25) | 1.6170 | 2.3228 | 2.3644 | 6.4037 | 6.5801 | 6.6094 |
| (0.062, 0.167, 0.25) | 1.5407 | 2.3277 | 2.3644 | 6.3919 | 6.4832 | 6.6777 |
| (0.062, 0.333, −0.125) | 1.6026 | 2.3144 | 2.3644 | 6.4165 | 6.4781 | 6.7140 |
| (0, 0.167, 0.375) | 1.5285 | 2.3550 | 2.3639 | 6.3946 | 6.5002 | 6.6278 |
| (0.438, 0.083, −0.125) | 1.5405 | 2.0138 | 2.1316 | 6.0098 | 6.1017 | 6.5525 |
| (0, 0.333, −0.125) | 1.6070 | 2.3322 | 2.3635 | 6.4044 | 6.5247 | 6.6460 |
| (0.062, 0.083, −0.125) | 1.5109 | 2.3332 | 2.3635 | 6.3336 | 6.4656 | 6.6586 |
| (0.5, 0.25, 0) | 1.5999 | 2.0106 | 2.0969 | 6.0101 | 6.0942 | 6.6656 |
| (0.5, 0.25, −0.125) | 1.6027 | 2.0000 | 2.1151 | 6.0101 | 6.0983 | 6.6323 |
| (0.062, 0.417, −0.125) | 1.6312 | 2.3074 | 2.3629 | 6.4470 | 6.4682 | 6.7178 |
| (0.062, 0.25, 0) | 1.5596 | 2.3226 | 2.3628 | 6.3926 | 6.5027 | 6.6719 |
| (0, 0.25, 0) | 1.5623 | 2.3424 | 2.3626 | 6.4189 | 6.4795 | 6.6374 |
| (0.062, −0.333, −0.25) | 1.5935 | 2.3094 | 2.3625 | 6.3741 | 6.4736 | 6.7222 |
| (0, 0.167, 0.25) | 1.5323 | 2.3544 | 2.3624 | 6.4228 | 6.4659 | 6.6310 |
| (0, 0.333, 0.25) | 1.5869 | 2.3339 | 2.3622 | 6.4058 | 6.5555 | 6.6136 |
| (0.062, 0, −0.375) | 1.5148 | 2.3420 | 2.3622 | 6.3820 | 6.4186 | 6.7018 |
| (0, 0.417, −0.125) | 1.6344 | 2.3264 | 2.3621 | 6.4266 | 6.5426 | 6.6384 |
| (0.062, −0.167, 0.125) | 1.5422 | 2.3215 | 2.3612 | 6.2910 | 6.5108 | 6.6725 |
| (0.5, 0.167, 0.125) | 1.5630 | 1.9976 | 2.1145 | 6.0127 | 6.0821 | 6.5842 |
| (0.062, 0.167, 0.375) | 1.5386 | 2.3337 | 2.3603 | 6.4120 | 6.4479 | 6.6923 |
| (0.062, 0.167, −0.25) | 1.5397 | 2.3353 | 2.3602 | 6.3562 | 6.4639 | 6.6783 |
| (0, 0.417, 0.125) | 1.6279 | 2.3291 | 2.3596 | 6.4422 | 6.5508 | 6.6195 |
| (0.062, −0.25, −0.25) | 1.5576 | 2.3216 | 2.3596 | 6.3692 | 6.4465 | 6.7252 |
| (0, 0.25, 0.25) | 1.5551 | 2.3477 | 2.3594 | 6.4117 | 6.5117 | 6.6238 |
| (0.062, −0.25, 0.25) | 1.5763 | 2.3155 | 2.3593 | 6.2862 | 6.5569 | 6.6798 |
| (0, 0.5, 0) | 1.6461 | 2.3281 | 2.3586 | 6.4605 | 6.5446 | 6.6261 |
| (0.062, 0.25, −0.375) | 1.5579 | 2.3287 | 2.3585 | 6.3796 | 6.4557 | 6.7162 |
| (0, 0.333, 0) | 1.6025 | 2.3381 | 2.3582 | 6.4489 | 6.4977 | 6.6373 |
| (0, 0.417, 0) | 1.6340 | 2.3312 | 2.3582 | 6.4590 | 6.5291 | 6.6307 |
| (0.062, 0.333, 0) | 1.5987 | 2.3187 | 2.3580 | 6.4251 | 6.5069 | 6.6931 |
| (0.438, 0.167, 0) | 1.5600 | 2.0244 | 2.1171 | 6.0154 | 6.1024 | 6.6407 |
| (0.438, −0.167, −0.125) | 1.5682 | 2.0071 | 2.1203 | 6.0154 | 6.1098 | 6.5557 |
| (0.5, 0.083, −0.25) | 1.5454 | 1.9766 | 2.1509 | 6.0155 | 6.0828 | 6.5008 |
| (0.062, 0.25, 0.125) | 1.5581 | 2.3258 | 2.3577 | 6.4070 | 6.5060 | 6.6736 |
| (0.375, −0.083, 0.125) | 1.5409 | 2.0446 | 2.1501 | 6.0157 | 6.1242 | 6.7090 |
| (0, 0.25, 0.125) | 1.5574 | 2.3485 | 2.3574 | 6.4469 | 6.4673 | 6.6314 |
| (0, 0.333, 0.125) | 1.5954 | 2.3391 | 2.3573 | 6.4441 | 6.5156 | 6.6246 |
| (0.5, 0.167, −0.25) | 1.5706 | 1.9781 | 2.1493 | 6.0165 | 6.0945 | 6.5202 |
| (0.438, 0.167, −0.125) | 1.5646 | 2.0146 | 2.1338 | 6.0165 | 6.1184 | 6.5696 |
| (0.062, −0.417, −0.125) | 1.6324 | 2.3076 | 2.3568 | 6.4151 | 6.4898 | 6.7097 |
| (0.062, −0.167, −0.25) | 1.5280 | 2.3339 | 2.3567 | 6.3713 | 6.4211 | 6.7217 |
| (0.062, 0.083, −0.375) | 1.5228 | 2.3459 | 2.3565 | 6.3811 | 6.4317 | 6.6917 |
| (0.438, 0.083, 0.125) | 1.5324 | 2.0126 | 2.1288 | 6.0170 | 6.0796 | 6.6261 |
| (0.062, 0.083, −0.25) | 1.5201 | 2.3437 | 2.3562 | 6.3517 | 6.4499 | 6.6753 |
| (0.438, −0.25, 0) | 1.6049 | 2.0212 | 2.0987 | 6.0172 | 6.1046 | 6.6668 |
| (0.062, 0.167, 0.5) | 1.5344 | 2.3400 | 2.3556 | 6.4085 | 6.4309 | 6.7006 |
| (0.062, 0.167, −0.375) | 1.5370 | 2.3412 | 2.3552 | 6.3761 | 6.4483 | 6.6965 |
| (0.125, 0, 0.5) | 1.5174 | 2.2794 | 2.3548 | 6.2761 | 6.4342 | 6.7679 |
| (0.5, 0, 0.25) | 1.5326 | 1.9753 | 2.1503 | 6.0187 | 6.0804 | 6.4874 |
| (0.125, 0, 0.25) | 1.5258 | 2.2722 | 2.3541 | 6.2321 | 6.4865 | 6.7448 |
| (0.375, 0, 0) | 1.5208 | 2.0592 | 2.1393 | 6.0196 | 6.1375 | 6.6479 |
| (0.438, −0.25, 0.125) | 1.6061 | 2.0093 | 2.1165 | 6.0199 | 6.0940 | 6.6920 |
| (0.062, −0.083, −0.25) | 1.5133 | 2.3439 | 2.3534 | 6.3673 | 6.4170 | 6.7065 |
| (0.125, −0.167, 0.5) | 1.5255 | 2.2702 | 2.3532 | 6.2401 | 6.4378 | 6.8018 |
| (0.062, −0.083, −0.125) | 1.5075 | 2.3395 | 2.3530 | 6.3351 | 6.4434 | 6.6847 |
| (0.5, 0.333, 0) | 1.6332 | 2.0074 | 2.0934 | 6.0209 | 6.1142 | 6.6927 |
| (0.062, −0.333, −0.125) | 1.6019 | 2.3168 | 2.3524 | 6.3957 | 6.4725 | 6.7113 |
| (0.062, −0.167, 0) | 1.5325 | 2.3306 | 2.3521 | 6.3171 | 6.4786 | 6.6808 |
| (0.5, 0.333, −0.125) | 1.6344 | 1.9979 | 2.1106 | 6.0213 | 6.1185 | 6.6534 |
| (0.375, −0.167, 0.125) | 1.5696 | 2.0433 | 2.1437 | 6.0215 | 6.1289 | 6.7282 |
| (0.062, 0, −0.25) | 1.5114 | 2.3491 | 2.3514 | 6.3570 | 6.4318 | 6.6874 |
| (0.062, 0.25, 0.25) | 1.5586 | 2.3313 | 2.3514 | 6.4181 | 6.4832 | 6.6875 |
| (0.375, −0.167, 0) | 1.5677 | 2.0564 | 2.1262 | 6.0225 | 6.1453 | 6.6682 |
| (0.5, 0.25, 0.125) | 1.5961 | 1.9936 | 2.1124 | 6.0225 | 6.1015 | 6.6044 |
| (0.5, 0.25, −0.25) | 1.6026 | 1.9787 | 2.1456 | 6.0229 | 6.1126 | 6.5405 |
| (0.062, −0.25, 0.125) | 1.5759 | 2.3232 | 2.3497 | 6.3068 | 6.5383 | 6.6749 |
| (0.5, 0.083, 0.25) | 1.5369 | 1.9741 | 2.1479 | 6.0246 | 6.0878 | 6.4839 |
| (0.062, −0.25, −0.125) | 1.5622 | 2.3295 | 2.3479 | 6.3749 | 6.4502 | 6.7132 |
| (0.062, 0.25, 0.375) | 1.5535 | 2.3357 | 2.3477 | 6.4200 | 6.4532 | 6.7051 |
| (0.062, 0.333, 0.125) | 1.5924 | 2.3257 | 2.3477 | 6.4260 | 6.5192 | 6.6833 |
| (0.438, 0, −0.25) | 1.5270 | 1.9869 | 2.1594 | 6.0257 | 6.1244 | 6.4487 |
| (0.438, −0.083, 0.25) | 1.5457 | 1.9881 | 2.1569 | 6.0261 | 6.0721 | 6.5762 |
| (0.438, −0.25, −0.125) | 1.6047 | 2.0035 | 2.1176 | 6.0266 | 6.1272 | 6.5752 |
| (0.438, 0.25, −0.125) | 1.5963 | 2.0145 | 2.1329 | 6.0267 | 6.1400 | 6.5913 |
| (0.438, 0.083, −0.25) | 1.5382 | 1.9905 | 2.1615 | 6.0269 | 6.1296 | 6.4588 |
| (0.438, 0.25, 0) | 1.5917 | 2.0210 | 2.1174 | 6.0277 | 6.1240 | 6.6617 |
| (0.438, −0.167, 0.25) | 1.5735 | 1.9878 | 2.1534 | 6.0277 | 6.0792 | 6.5969 |
| (0.438, −0.083, −0.25) | 1.5386 | 1.9842 | 2.1561 | 6.0277 | 6.1288 | 6.4482 |
| (0.125, 0.167, 0.25) | 1.5467 | 2.2769 | 2.3452 | 6.2994 | 6.5148 | 6.7100 |
| (0.062, −0.167, −0.125) | 1.5275 | 2.3414 | 2.3446 | 6.3522 | 6.4407 | 6.7032 |
| (0.062, −0.417, 0) | 1.6385 | 2.3167 | 2.3441 | 6.3991 | 6.5375 | 6.6871 |
| (0.5, 0.417, 0) | 1.6586 | 2.0055 | 2.0891 | 6.0294 | 6.1289 | 6.7151 |
| (0.125, 0.5, −0.25) | 1.6347 | 2.2594 | 2.3437 | 6.3661 | 6.4483 | 6.7800 |
| (0.125, 0.333, −0.25) | 1.5943 | 2.2750 | 2.3433 | 6.3449 | 6.4699 | 6.7129 |
| (0.438, 0.167, 0.125) | 1.5527 | 2.0100 | 2.1294 | 6.0302 | 6.0963 | 6.6316 |
| (0.438, 0.167, −0.25) | 1.5629 | 1.9944 | 2.1615 | 6.0312 | 6.1440 | 6.4758 |
| (0.125, 0.167, 0) | 1.5361 | 2.2828 | 2.3420 | 6.2803 | 6.5154 | 6.6687 |
| (0.125, −0.333, 0.5) | 1.5981 | 2.2599 | 2.3420 | 6.2590 | 6.4716 | 6.7694 |

BoltzTraP2 returned 2.3815 eV for the valence band's top and 5.9918 eV for the conduction band's bottom. Their difference is a gap of 3.610 eV, against 3.571 eV in the run that relaxed the cell, which had rVV10 and other settings. A semilocal gap is too narrow, and a hybrid functional widens it by mixing in exact exchange. In separate runs in our DFT code, the dielectric-dependent hybrid of r²SCAN made this state's gap 2.865 eV wider than r²SCAN did, so for transport the two sides were moved that much further apart. That matters only for carriers that heat excites across it, and leaves the masses as they are.

A series can swing between its points, so 40 further k-points beside the edges were calculated and kept out of the fit:

| k | V1 calculated | V1 fitted | C1 calculated | C1 fitted |
| --- | --- | --- | --- | --- |
| (−0.005, 0.005, −0.018) | 2.3801 | 2.3801 | 6.3552 | 6.3553 |
| (0.014, −0.026, −0.013) | 2.3787 | 2.3786 | 6.3537 | 6.3541 |
| (−0.035, −0.016, 0.048) | 2.3748 | 2.3743 | 6.3440 | 6.3447 |
| (0.028, −0.068, 0.088) | 2.3774 | 2.3777 | 6.3349 | 6.3362 |
| (−0.005, 0.005, 0.232) | 2.3761 | 2.3758 | 6.3799 | 6.3795 |
| (0.014, −0.026, 0.237) | 2.3800 | 2.3806 | 6.3599 | 6.3601 |
| (−0.035, −0.016, 0.298) | 2.3638 | 2.3642 | 6.3878 | 6.3855 |
| (0.028, −0.068, 0.338) | 2.3798 | 2.3797 | 6.3458 | 6.3458 |
| (−0.005, 0.005, 0.482) | 2.3707 | 2.3708 | 6.4174 | 6.4170 |
| (0.014, −0.026, 0.487) | 2.3729 | 2.3718 | 6.4040 | 6.4063 |
| (−0.035, −0.016, −0.452) | 2.3744 | 2.3731 | 6.3968 | 6.3957 |
| (0.028, −0.068, −0.412) | 2.3696 | 2.3695 | 6.3964 | 6.3982 |
| (−0.005, 0.171, −0.018) | 2.3702 | 2.3702 | 6.3788 | 6.3791 |
| (0.014, 0.14, −0.013) | 2.3744 | 2.3745 | 6.3768 | 6.3755 |
| (−0.035, 0.15, 0.048) | 2.3622 | 2.3614 | 6.3622 | 6.3643 |
| (0.028, 0.099, 0.088) | 2.3764 | 2.3768 | 6.3731 | 6.3741 |
| (−0.005, 0.171, −0.268) | 2.3749 | 2.3749 | 6.3403 | 6.3402 |
| (0.014, 0.14, −0.263) | 2.3733 | 2.3732 | 6.3558 | 6.3554 |
| (−0.035, 0.15, −0.202) | 2.3740 | 2.3741 | 6.3150 | 6.3156 |
| (0.028, 0.099, −0.162) | 2.3731 | 2.3727 | 6.3571 | 6.3556 |
| (0.37, 0.005, −0.018) | 2.1433 | 2.1433 | 6.0235 | 6.0235 |
| (0.389, −0.026, −0.013) | 2.1290 | 2.1292 | 6.0125 | 6.0127 |
| (0.34, −0.016, 0.048) | 2.1647 | 2.1646 | 6.0320 | 6.0317 |
| (0.403, −0.068, 0.088) | 2.1289 | 2.1289 | 6.0065 | 6.0069 |
| (0.495, 0.005, −0.018) | 2.0989 | 2.0989 | 5.9920 | 5.9920 |
| (−0.486, −0.026, −0.013) | 2.0993 | 2.0994 | 5.9929 | 5.9929 |
| (0.465, −0.016, 0.048) | 2.1046 | 2.1046 | 5.9949 | 5.9949 |
| (−0.472, −0.068, 0.088) | 2.1134 | 2.1133 | 5.9976 | 5.9976 |
| (0.495, 0.005, 0.232) | 2.1457 | 2.1458 | 6.0166 | 6.0165 |
| (−0.486, −0.026, 0.237) | 2.1483 | 2.1483 | 6.0147 | 6.0146 |
| (0.465, −0.016, 0.298) | 2.1636 | 2.1636 | 6.0347 | 6.0359 |
| (−0.472, −0.068, 0.338) | 2.1719 | 2.1719 | 6.0321 | 6.0310 |
| (0.495, 0.171, −0.018) | 2.1000 | 2.1000 | 6.0006 | 6.0006 |
| (−0.486, 0.14, −0.013) | 2.0979 | 2.0980 | 5.9971 | 5.9971 |
| (0.465, 0.15, 0.048) | 2.1081 | 2.1082 | 6.0081 | 6.0081 |
| (−0.472, 0.099, 0.088) | 2.1083 | 2.1082 | 6.0009 | 6.0009 |
| (0.495, 0.171, −0.268) | 2.1536 | 2.1536 | 6.0196 | 6.0195 |
| (−0.486, 0.14, −0.263) | 2.1527 | 2.1527 | 6.0187 | 6.0191 |
| (0.465, 0.15, −0.202) | 2.1435 | 2.1435 | 6.0135 | 6.0134 |
| (−0.472, 0.099, −0.162) | 2.1282 | 2.1283 | 6.0037 | 6.0035 |

Over all the bands, weighted by how near each level is to its edge, the root mean square miss is 0.5 meV. The series overshoots the calculated edges by 1 meV at most.

### Valleys and band edges

A valley is a minimum of a band's distance from the gap. Minima with a barrier of under 15 meV between them count as one valley, which is placed at a point of symmetry if it holds one, and its depth is that of its lowest point. These lie within 0.3 eV of their edge. Copies are those that symmetry makes, less any that are joined in that way, and more copies or bands hold more carriers at the same energy.

| Carriers | k | Depth (eV) | Copies | Bands |
| --- | --- | --- | --- | --- |
| holes | (0, 0, 0) | 0.000 | 1 | 1 |
| holes | (0, 0, 0.5) | 0.022 | 1 | 1 |
| electrons | (0.5, 0, 0) | 0.000 | 1 | 1 |
| electrons | (0.5, 0, 0) | 0.062 | 1 | 1 |

The highest valence band is 0.29 eV wide among the calculated points, and the lowest conduction band 0.47 eV.

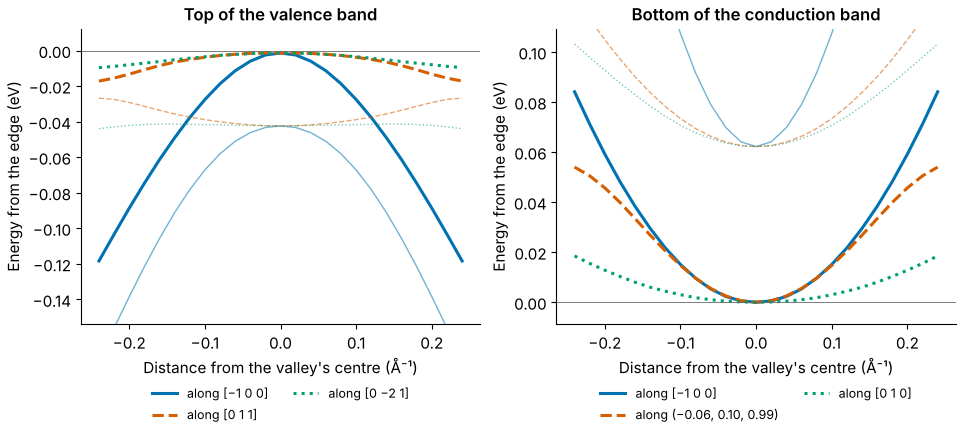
The interpolated bands of K3AgSe2O6 (F1) near each edge, in r²SCAN, along the three principal axes of that side's conductivity. Thick lines are the band at the edge, and thin ones any of the next three that come into view. The two panels have their own scales.

The band at the holes' edge, in eV from that edge, through k = (0, 0, 0):

| Distance (Å⁻¹) | Along [−1 0 0] | Along [0 1 1] | Along [0 −2 1] |
| --- | --- | --- | --- |
| −0.24 | −0.1184 | −0.0172 | −0.0096 |
| −0.22 | −0.1034 | −0.0155 | −0.0089 |
| −0.20 | −0.0887 | −0.0133 | −0.0080 |
| −0.18 | −0.0747 | −0.0108 | −0.0071 |
| −0.16 | −0.0614 | −0.0085 | −0.0062 |
| −0.14 | −0.0491 | −0.0065 | −0.0052 |
| −0.12 | −0.0377 | −0.0050 | −0.0043 |
| −0.10 | −0.0276 | −0.0038 | −0.0035 |
| −0.08 | −0.0187 | −0.0028 | −0.0027 |
| −0.06 | −0.0114 | −0.0021 | −0.0022 |
| −0.04 | −0.0060 | −0.0016 | −0.0017 |
| −0.02 | −0.0025 | −0.0014 | −0.0015 |
| 0.00 | −0.0014 | −0.0014 | −0.0014 |
| 0.02 | −0.0025 | −0.0014 | −0.0015 |
| 0.04 | −0.0060 | −0.0016 | −0.0017 |
| 0.06 | −0.0114 | −0.0021 | −0.0022 |
| 0.08 | −0.0187 | −0.0028 | −0.0027 |
| 0.10 | −0.0276 | −0.0038 | −0.0035 |
| 0.12 | −0.0377 | −0.0050 | −0.0043 |
| 0.14 | −0.0491 | −0.0065 | −0.0052 |
| 0.16 | −0.0614 | −0.0085 | −0.0062 |
| 0.18 | −0.0747 | −0.0108 | −0.0071 |
| 0.20 | −0.0887 | −0.0133 | −0.0080 |
| 0.22 | −0.1034 | −0.0155 | −0.0089 |
| 0.24 | −0.1184 | −0.0172 | −0.0096 |

Its rise is its mean move away from the gap at ±0.04 Å⁻¹, and a parabola has m/mₑ = 3.81 eV Å² × k² over that rise. These masses are the fitted series' at this one point, and the next section's average over all the warm carriers. A rise that is smaller than the fit's miss of 0.5 meV gives only a rough one.

| Along | Rise (meV) | Mass (mₑ) |
| --- | --- | --- |
| [−1 0 0] | 4.60 | 1.3 |
| [0 1 1] | 0.20 | flat |
| [0 −2 1] | 0.30 | 20 |

The band at the electrons' edge, in eV from that edge, through k = (0.5, 0, 0):

| Distance (Å⁻¹) | Along [−1 0 0] | Along (−0.06, 0.10, 0.99) | Along [0 1 0] |
| --- | --- | --- | --- |
| −0.24 | 0.0841 | 0.0540 | 0.0185 |
| −0.22 | 0.0712 | 0.0505 | 0.0155 |
| −0.20 | 0.0592 | 0.0457 | 0.0128 |
| −0.18 | 0.0482 | 0.0399 | 0.0103 |
| −0.16 | 0.0383 | 0.0334 | 0.0080 |
| −0.14 | 0.0295 | 0.0268 | 0.0060 |
| −0.12 | 0.0217 | 0.0205 | 0.0044 |
| −0.10 | 0.0151 | 0.0147 | 0.0030 |
| −0.08 | 0.0096 | 0.0096 | 0.0018 |
| −0.06 | 0.0053 | 0.0055 | 0.0010 |
| −0.04 | 0.0023 | 0.0025 | 0.0004 |
| −0.02 | 0.0005 | 0.0006 | 0.0001 |
| 0.00 | 0.0000 | 0.0000 | 0.0000 |
| 0.02 | 0.0005 | 0.0006 | 0.0001 |
| 0.04 | 0.0023 | 0.0025 | 0.0004 |
| 0.06 | 0.0053 | 0.0055 | 0.0010 |
| 0.08 | 0.0096 | 0.0096 | 0.0018 |
| 0.10 | 0.0151 | 0.0147 | 0.0030 |
| 0.12 | 0.0217 | 0.0205 | 0.0044 |
| 0.14 | 0.0295 | 0.0268 | 0.0060 |
| 0.16 | 0.0383 | 0.0334 | 0.0080 |
| 0.18 | 0.0482 | 0.0399 | 0.0103 |
| 0.20 | 0.0592 | 0.0457 | 0.0128 |
| 0.22 | 0.0712 | 0.0505 | 0.0155 |
| 0.24 | 0.0841 | 0.0540 | 0.0185 |

Its rises and masses are found in the same way. A rise that is smaller than the fit's miss gives only a rough mass.

| Along | Rise (meV) | Mass (mₑ) |
| --- | --- | --- |
| [−1 0 0] | 2.30 | 2.7 |
| (−0.06, 0.10, 0.99) | 2.50 | 2.4 |
| [0 1 0] | 0.40 | 15 |

### Effective masses

The mass that counts for conduction averages over every valley and band that the carriers occupy. With one time τ between collisions, σ = ne²τ/m, so the calculated σ/τ and n give the tensor 1/m without any knowledge of τ.

For holes at 300 K, BoltzTraP2 returned these densities and conductivities, with σ/τ in 10¹⁶ S/(m s):

| Fermi level into the band (eV) | Holes per cm³ | xx | xy | xz | yy | yz | zz |
| --- | --- | --- | --- | --- | --- | --- | --- |
| −0.280 | 1.44×10¹⁶ | 0.0216 | −0.0008 | −0.0012 | 0.0010 | 0.0007 | 0.0016 |
| −0.260 | 3.12×10¹⁶ | 0.0469 | −0.0016 | −0.0025 | 0.0021 | 0.0016 | 0.0035 |
| −0.240 | 6.76×10¹⁶ | 0.1018 | −0.0036 | −0.0055 | 0.0046 | 0.0035 | 0.0076 |
| −0.220 | 1.46×10¹⁷ | 0.2206 | −0.0077 | −0.0119 | 0.0100 | 0.0075 | 0.0165 |
| −0.200 | 3.17×10¹⁷ | 0.4782 | −0.0168 | −0.0258 | 0.0218 | 0.0163 | 0.0359 |
| −0.180 | 6.88×10¹⁷ | 1.0363 | −0.0363 | −0.0559 | 0.0472 | 0.0352 | 0.0777 |
| −0.160 | 1.49×10¹⁸ | 2.2452 | −0.0787 | −0.1210 | 0.1022 | 0.0763 | 0.1683 |
| −0.140 | 3.23×10¹⁸ | 4.8616 | −0.1702 | −0.2618 | 0.2211 | 0.1651 | 0.3644 |
| −0.120 | 6.98×10¹⁸ | 10.5143 | −0.3676 | −0.5652 | 0.4778 | 0.3568 | 0.7875 |
| −0.100 | 1.51×10¹⁹ | 22.6797 | −0.7902 | −1.2141 | 1.0281 | 0.7679 | 1.6962 |
| −0.080 | 3.23×10¹⁹ | 48.6478 | −1.6830 | −2.5814 | 2.1945 | 1.6394 | 3.6271 |
| −0.060 | 6.86×10¹⁹ | 103.1390 | −3.5146 | −5.3721 | 4.6048 | 3.4408 | 7.6389 |

Between those rows, the 1.0×10¹⁷ holes per cm³ of a net doping of 10¹⁷ have this σ/τ, in the same unit:

```
    0.150616    -0.005282    -0.008126
   -0.005282     0.006859     0.005122
   -0.008126     0.005122     0.011294
```

Dividing by ne²/mₑ = 0.2818, also in that unit, gives 1/m in 1/mₑ:

```
    0.53449    -0.01874    -0.02884
   -0.01874     0.02434     0.01818
   -0.02884     0.01818     0.04008
```

Its principal masses are 1.9 along [1 0 0], 20 along [0 1 1] and over 30 along [0 2 −1]. The conductivity mass of grains side by side is their harmonic mean, 5.01 mₑ. The Fermi level lies 0.230 eV from the edge, inside the gap, where one parabolic band of free electrons would hold 3.45×10¹⁵ per cm³. The density-of-states mass is therefore (1.00×10¹⁷/3.45×10¹⁵)^(2/3) = 9.43 mₑ.

With four different tenths of the k-points left out of the fit, though never the two at the edges, the conductivity mass is 5.035, 5.052, 5.027 and 5.043. Its largest change, 0.043 mₑ, is taken as the error from the sampling.

For electrons at 300 K, BoltzTraP2 returned these densities and conductivities, with σ/τ in 10¹⁶ S/(m s):

| Fermi level into the band (eV) | Electrons per cm³ | xx | xy | xz | yy | yz | zz |
| --- | --- | --- | --- | --- | --- | --- | --- |
| −0.260 | 1.05×10¹⁶ | 0.0157 | −0.0008 | 0.0006 | 0.0025 | 0.0004 | 0.0067 |
| −0.240 | 2.29×10¹⁶ | 0.0341 | −0.0018 | 0.0013 | 0.0055 | 0.0008 | 0.0145 |
| −0.220 | 4.95×10¹⁶ | 0.0739 | −0.0038 | 0.0029 | 0.0119 | 0.0018 | 0.0315 |
| −0.200 | 1.07×10¹⁷ | 0.1603 | −0.0083 | 0.0063 | 0.0257 | 0.0040 | 0.0682 |
| −0.180 | 2.33×10¹⁷ | 0.3474 | −0.0180 | 0.0137 | 0.0557 | 0.0086 | 0.1478 |
| −0.160 | 5.04×10¹⁷ | 0.7529 | −0.0389 | 0.0296 | 0.1208 | 0.0187 | 0.3202 |
| −0.140 | 1.09×10¹⁸ | 1.6310 | −0.0843 | 0.0642 | 0.2615 | 0.0405 | 0.6934 |
| −0.120 | 2.36×10¹⁸ | 3.5301 | −0.1822 | 0.1393 | 0.5657 | 0.0875 | 1.4994 |
| −0.100 | 5.10×10¹⁸ | 7.6267 | −0.3928 | 0.3022 | 1.2209 | 0.1880 | 3.2337 |
| −0.080 | 1.10×10¹⁹ | 16.4145 | −0.8415 | 0.6565 | 2.6214 | 0.4002 | 6.9337 |
| −0.060 | 2.34×10¹⁹ | 35.0493 | −1.7798 | 1.4291 | 5.5698 | 0.8351 | 14.6887 |
| −0.040 | 4.90×10¹⁹ | 73.6591 | −3.6690 | 3.1202 | 11.5884 | 1.6741 | 30.3741 |
| −0.020 | 9.93×10¹⁹ | 150.2830 | −7.2175 | 6.8257 | 23.1945 | 3.1158 | 60.0591 |

Between those rows, the 1.0×10¹⁷ electrons per cm³ of a net doping of 10¹⁷ have this σ/τ, in the same unit:

```
    0.149249    -0.007720     0.005869
   -0.007720     0.023948     0.003715
    0.005869     0.003715     0.063514
```

Dividing by ne²/mₑ = 0.2818, also in that unit, gives 1/m in 1/mₑ:

```
    0.52964    -0.02739     0.02083
   -0.02739     0.08498     0.01318
    0.02083     0.01318     0.22539
```

Its principal masses are 1.9 along [1 0 0], 4.4 along (−0.06, 0.10, 0.99) and 12 along [0 1 0]. The conductivity mass of grains side by side is their harmonic mean, 3.57 mₑ. The Fermi level lies 0.202 eV from the edge, inside the gap, where one parabolic band of free electrons would hold 1.02×10¹⁶ per cm³. The density-of-states mass is therefore (1.00×10¹⁷/1.02×10¹⁶)^(2/3) = 4.58 mₑ.

With four different tenths of the k-points left out of the fit, though never the two at the edges, the conductivity mass is 3.584, 3.570, 3.573 and 3.571. Its largest change, 0.013 mₑ, is taken as the error from the sampling. BoltzTraP2's four fits and sums, for both carriers, took 16 s on 4 CPUs (AMD EPYC).

Hotter carriers reach further from the edge, where a band is no longer a parabola and other valleys begin:

| Carriers | T (K) | Lightest | Middle | Heaviest | Conductivity mass | Density-of-states mass |
| --- | --- | --- | --- | --- | --- | --- |
| holes | 300 | 1.86 | 20.2 | over 30 | 5.01 | 9.43 |
| holes | 600 | 2.14 | over 30 | over 30 | 5.88 | 7.71 |
| holes | 900 | 2.51 | over 30 | over 30 | 6.95 | 6.62 |
| electrons | 300 | 1.88 | 4.43 | 12.2 | 3.57 | 4.58 |
| electrons | 600 | 1.80 | 7.09 | 15.0 | 3.93 | 4.56 |
| electrons | 900 | 1.86 | 9.51 | 17.9 | 4.30 | 4.35 |

### The undoped crystal

A band holds carriers as N = 2(m kT/2πħ²)^(3/2) levels at its edge would, with m the density-of-states mass above. Heat then excites nᵢ = √(N_c N_v) exp(−E_g/2kT) of each kind. The gap is 3.610 + 2.865 = 6.475 eV, with the correction from the dielectric-dependent hybrid of r²SCAN, and is kept at its value for atoms at rest. Hybrids differ in how much exact exchange they mix in, and so in the gap. In the calculation of this polymorph's optics, HSE06 widens it by 4.744 − 3.572 = 1.172 eV. That would multiply nᵢ at 300 K by exp((2.865 − 1.172) eV/2kT), which is about 1.7×10¹⁴, and shows how uncertain nᵢ is.

| T (K) | N_c (per cm³) | N_v (per cm³) | E_g/2kT | nᵢ (per cm³) | Fermi level above the valence top (eV) |
| --- | --- | --- | --- | --- | --- |
| 300 | 2.46×10²⁰ | 7.27×10²⁰ | 125.24 | 1.72×10⁻³⁴ | 3.252 |
| 600 | 6.90×10²⁰ | 1.52×10²¹ | 62.62 | 6.53×10⁻⁷ | 3.258 |
| 900 | 1.18×10²¹ | 2.22×10²¹ | 41.75 | 1200 | 3.262 |

### Limits

A mass's error bar is its largest change when a tenth of the k-points is left out of the fit. That covers the sampling alone, and not the functional or the model. Two of the holes' bands meet within 0.1 eV of the edge. The series rounds such a crossing, which can move the mass by more than its error bar. Spin–orbit coupling is left out of F1-1, though heavy elements make up much of a band edge in the run that relaxed the cell, so that side's mass is uncertain. No Boltzmann mobility is given for holes. The holes' conductivity mass is over 3 electron masses, so they would go only about an atomic spacing between collisions, and band transport doesn't describe them. No Boltzmann mobility is given for electrons. The electrons' conductivity mass is over 3 electron masses, so they would go only about an atomic spacing between collisions, and band transport doesn't describe them. Whether the crystal can be doped is a question for its defects.
